# Simulated properties of SrNb5Pt3, polymorph S16

SrNb5Pt3 is treated as an alloy, with no charges. A structure search gave the polymorphs and their orderings their names. “The learned potential” is the interatomic potential of that search. These logs supplement a report on the compound, whose other calculations supply the inputs that aren't derived here.

S16, an ordered state, as partly relaxed in r²SCAN+rVV10 with no U, in fractional coordinates:
Pm; a 4.752, b 4.653, c 31.331, α 90.0, β 94.0, γ 90.0
Sr 1a 0.748 0.000 0.477
Sr 1b 0.668 0.500 0.308
Sr 1b 0.248 0.500 0.477
Sr 1a 0.199 0.000 0.378
Nb 1b 0.058 0.500 0.038
Nb 1a 0.059 0.000 0.088
Nb 1b 0.089 0.500 0.138
Nb 1a 0.115 0.000 0.194
Nb 1b 0.966 0.500 0.752
Nb 1b 0.035 0.500 0.942
Nb 1a 0.801 0.000 0.593
Nb 1a 0.841 0.000 0.697
Nb 1a 0.940 0.000 0.888
Nb 1b 0.824 0.500 0.650
Nb 1a 0.514 0.000 0.035
Nb 1b 0.567 0.500 0.088
Nb 1a 0.588 0.000 0.138
Nb 1b 0.614 0.500 0.191
Nb 1a 0.361 0.000 0.833
Nb 1a 0.482 0.000 0.934
Nb 1b 0.302 0.500 0.593
Nb 1b 0.375 0.500 0.696
Nb 1b 0.491 0.500 0.887
Nb 1a 0.319 0.000 0.643
Pt 1a 0.157 0.000 0.284
Pt 1b 0.133 0.500 0.235
Pt 1b 0.717 0.500 0.409
Pt 1a 0.964 0.000 0.987
Pt 1b 0.989 0.500 0.843
Pt 1b 0.782 0.500 0.551
Pt 1a 0.842 0.000 0.793
Pt 1a 0.634 0.000 0.235
Pt 1b 0.572 0.500 0.987
Pt 1b 0.486 0.500 0.792
Pt 1a 0.278 0.000 0.544
Pt 1a 0.336 0.000 0.743
Sr has 13 or 14 neighbours at 2.91–3.98 Å; Nb has 9 to 14 neighbours at 2.65–3.66 Å (uncounted ones from 3.00); Pt has 9 to 11 neighbours at 2.65–3.48 Å (uncounted ones from 2.93).

A calculation below may use another cell or other axes, or relax the structure again.

## Thermal expansion and heat capacity of polymorph S16

The phonons here are calculated in the learned interatomic potential that was used for the structure search.

A harmonic crystal doesn't expand. A real one does because its frequencies change with strain, so that straining it can lower the phonons' free energy at the cost of some elastic energy. Two routes are taken. The first expands to first order about the static structure, which gives every direction. The second finds the least of the free energy over several volumes, which also gives the bulk modulus against temperature, but it keeps the static shape of the cell at each volume. Neither includes the change of frequency that the phonons' own amplitudes bring.

### Polymorph S16

The structure (Pm, 36 atoms) was taken from DFT and relaxed again in the learned potential, since phonons need a structure at rest in the forces that are used. Its volume went from 19.199 to 19.159 Å³ per atom, a change of −0.2%, and the furthest that an atom moved within the cell was 0.054 Å. The conventional cell is then a = 4.734, b = 4.660 and c = 31.349 Å, with α = 90.0°, β = 94.2° and γ = 90.0°.

The force constants come from moving each of the 36 atoms of the primitive cell by ±0.02 Å along three axes, in a supercell of 2088 atoms whose shortest repeat is 36.6 Å. On a mesh of 14×14×2 wave vectors, which avoids Γ, the frequencies reach 7.61 THz and average 4.29 THz. The lowest is 0.27 THz, so none is imaginary.

The mesh's modes are spread as follows, per atom of the crystal. Each mode is divided among the elements by their shares of its kinetic energy.

| Frequency (THz) | All | Sr | Nb | Pt |
| --- | --- | --- | --- | --- |
| 0.25 to 0.51 | 0.0028 | 0.0002 | 0.0012 | 0.0015 |
| 0.51 to 0.76 | 0.0077 | 0.0005 | 0.0025 | 0.0046 |
| 0.76 to 1.01 | 0.0170 | 0.0017 | 0.0046 | 0.0107 |
| 1.01 to 1.27 | 0.0351 | 0.0038 | 0.0066 | 0.0247 |
| 1.27 to 1.52 | 0.0870 | 0.0121 | 0.0101 | 0.0647 |
| 1.52 to 1.78 | 0.1086 | 0.0144 | 0.0139 | 0.0803 |
| 1.78 to 2.03 | 0.1111 | 0.0232 | 0.0138 | 0.0741 |
| 2.03 to 2.28 | 0.1348 | 0.0203 | 0.0166 | 0.0979 |
| 2.28 to 2.54 | 0.1100 | 0.0105 | 0.0153 | 0.0841 |
| 2.54 to 2.79 | 0.1457 | 0.0216 | 0.0227 | 0.1014 |
| 2.79 to 3.04 | 0.1569 | 0.0279 | 0.0242 | 0.1048 |
| 3.04 to 3.30 | 0.1156 | 0.0238 | 0.0255 | 0.0664 |
| 3.30 to 3.55 | 0.1207 | 0.0317 | 0.0337 | 0.0553 |
| 3.55 to 3.80 | 0.1122 | 0.0303 | 0.0353 | 0.0467 |
| 3.80 to 4.06 | 0.0961 | 0.0283 | 0.0439 | 0.0238 |
| 4.06 to 4.31 | 0.1159 | 0.0174 | 0.0713 | 0.0272 |
| 4.31 to 4.57 | 0.1154 | 0.0193 | 0.0743 | 0.0218 |
| 4.57 to 4.82 | 0.1251 | 0.0107 | 0.0976 | 0.0169 |
| 4.82 to 5.07 | 0.1626 | 0.0179 | 0.1293 | 0.0153 |
| 5.07 to 5.33 | 0.1648 | 0.0140 | 0.1359 | 0.0149 |
| 5.33 to 5.58 | 0.1475 | 0.0027 | 0.1309 | 0.0139 |
| 5.58 to 5.83 | 0.1213 | 0.0004 | 0.1080 | 0.0130 |
| 5.83 to 6.09 | 0.1060 | 0.0003 | 0.0954 | 0.0104 |
| 6.09 to 6.34 | 0.0791 | 0.0001 | 0.0727 | 0.0064 |
| 6.34 to 6.59 | 0.1131 | 0.0000 | 0.1079 | 0.0051 |
| 6.59 to 6.85 | 0.1274 | 0.0000 | 0.1229 | 0.0044 |
| 6.85 to 7.10 | 0.1317 | 0.0000 | 0.1267 | 0.0049 |
| 7.10 to 7.36 | 0.0751 | 0.0000 | 0.0720 | 0.0031 |
| 7.36 to 7.61 | 0.0536 | 0.0000 | 0.0518 | 0.0017 |

#### Heat capacity and entropy

With x = hν/kT, a mode adds k·x²eˣ/(eˣ − 1)² to the heat capacity, k[x/(eˣ − 1) − ln(1 − e⁻ˣ)] to the entropy, and hν/2 + kT ln(1 − e⁻ˣ) to the free energy. These are averaged over the mesh, and given per atom. The mean square frequency is 21.54 THz², which corresponds to a Debye temperature of (h/k)·√(5⟨ν²⟩/3) = 288 K.

| T (K) | Free energy (meV) | Energy (meV) | Entropy (k) | Cv (k) | Cv (J/(g K)) |
| --- | --- | --- | --- | --- | --- |
| 0 | 26.59 | 26.59 | 0.0000 | 0.0000 | 0.0000 |
| 30 | 26.46 | 26.96 | 0.1944 | 0.4667 | 0.0307 |
| 40 | 26.22 | 27.49 | 0.3701 | 0.7710 | 0.0507 |
| 50 | 25.81 | 28.29 | 0.5747 | 1.0712 | 0.0705 |
| 75 | 23.98 | 31.31 | 1.1340 | 1.6931 | 0.1114 |
| 100 | 20.94 | 35.43 | 1.6817 | 2.1031 | 0.1384 |
| 125 | 16.77 | 40.26 | 2.1810 | 2.3618 | 0.1554 |
| 150 | 11.58 | 45.54 | 2.6274 | 2.5283 | 0.1663 |
| 200 | −1.43 | 56.89 | 3.3838 | 2.7167 | 0.1787 |
| 250 | −17.38 | 68.82 | 4.0014 | 2.8129 | 0.1851 |
| 300 | −35.77 | 81.07 | 4.5196 | 2.8677 | 0.1887 |
| 350 | −56.22 | 93.50 | 4.9644 | 2.9018 | 0.1909 |
| 400 | −78.47 | 106.06 | 5.3534 | 2.9243 | 0.1924 |
| 450 | −102.29 | 118.69 | 5.6988 | 2.9399 | 0.1934 |
| 500 | −127.53 | 131.39 | 6.0092 | 2.9511 | 0.1942 |
| 600 | −181.70 | 156.89 | 6.5486 | 2.9659 | 0.1951 |
| 700 | −240.16 | 182.49 | 7.0066 | 2.9749 | 0.1957 |
| 800 | −302.29 | 208.15 | 7.4042 | 2.9807 | 0.1961 |
| 900 | −367.63 | 233.85 | 7.7555 | 2.9848 | 0.1964 |
| 1000 | −435.85 | 259.59 | 8.0702 | 2.9876 | 0.1966 |

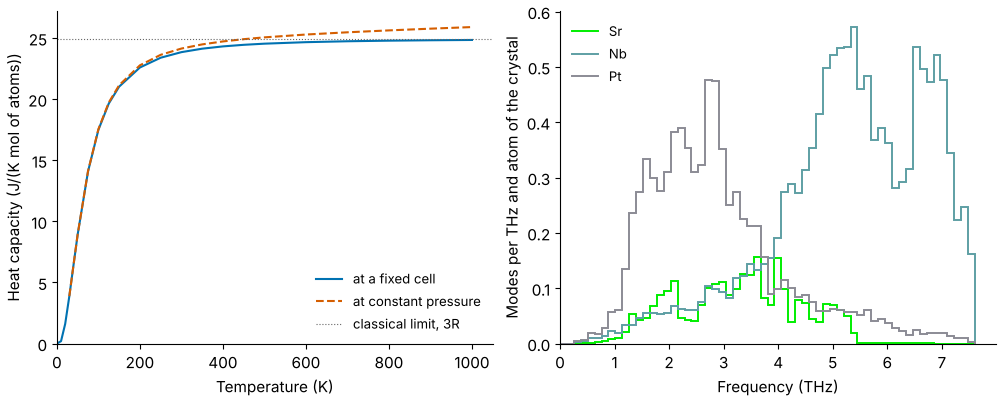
The lattice's heat capacity in S16 (left), and the density of the phonons from which it comes, divided among the elements by their shares of each mode's kinetic energy (right).

#### Stiffness

The cell was strained by ±0.6% in each of the six Voigt directions, with shears as engineering strains, and its atoms were relaxed each time. x, y and z are the Cartesian axes in which the conventional cell's unit vectors are a = (−1.000, 0.000, 0.002), b = (0.000, 1.000, 0.000), c = (0.071, 0.000, −0.997). Stresses are in GPa, and positive in tension.

| Strain | xx | yy | zz | yz | xz | xy | Energy (meV/atom) | Largest shift (Å) |
| --- | --- | --- | --- | --- | --- | --- | --- | --- |
| +xx | 1.322 | 0.543 | 0.497 | 0.000 | 0.002 | 0.000 | 0.477 | 0.018 |
| −xx | −1.364 | −0.565 | −0.527 | 0.000 | −0.001 | 0.000 | 0.488 | 0.019 |
| +yy | 0.544 | 1.321 | 0.502 | 0.000 | −0.004 | 0.000 | 0.477 | 0.018 |
| −yy | −0.564 | −1.374 | −0.532 | 0.000 | 0.005 | 0.000 | 0.492 | 0.018 |
| +zz | 0.496 | 0.501 | 1.079 | 0.000 | 0.003 | 0.000 | 0.391 | 0.028 |
| −zz | −0.527 | −0.532 | −1.151 | 0.000 | −0.003 | 0.000 | 0.409 | 0.027 |
| +yz | −0.001 | −0.004 | −0.001 | 0.250 | 0.000 | 0.007 | 0.092 | 0.030 |
| −yz | −0.001 | −0.004 | −0.001 | −0.250 | 0.000 | −0.007 | 0.092 | 0.030 |
| +xz | −0.003 | −0.007 | 0.002 | 0.000 | 0.246 | 0.000 | 0.090 | 0.031 |
| −xz | −0.005 | 0.003 | −0.005 | 0.000 | −0.245 | 0.000 | 0.090 | 0.031 |
| +xy | 0.005 | −0.015 | 0.003 | 0.007 | 0.000 | 0.180 | 0.064 | 0.026 |
| −xy | 0.005 | −0.015 | 0.003 | −0.007 | 0.000 | −0.180 | 0.064 | 0.025 |

Each column of the stiffness is the difference between two such stresses over 0.012. So C₁₁ = (1.322 − (−1.364))/0.012 = 223.8 GPa. Making the matrix symmetric and giving it the relaxed structure's symmetry changes no entry by more than 0.1 GPa.

| C (GPa) | xx | yy | zz | yz | xz | xy |
| --- | --- | --- | --- | --- | --- | --- |
| xx | 223.8 | 92.3 | 85.3 | 0.0 | 0.2 | 0.0 |
| yy | 92.3 | 224.6 | 86.1 | 0.0 | −0.8 | 0.0 |
| zz | 85.3 | 86.1 | 185.8 | 0.0 | 0.5 | 0.0 |
| yz | 0.0 | 0.0 | 0.0 | 41.7 | 0.0 | 1.2 |
| xz | 0.2 | −0.8 | 0.5 | 0.0 | 40.9 | 0.0 |
| xy | 0.0 | 0.0 | 0.0 | 1.2 | 0.0 | 30.1 |

Its least eigenvalue is 30.0 GPa, so it resists every strain. Its inverse is the compliance S, and one over the sum of S's upper left nine entries is the static bulk modulus under even pressure, 127.8 GPa.

#### Grüneisen parameters

The force constants were calculated again in each of the twelve strained cells. A mode with eigenvector e and angular frequency ω then has γᵢ = −⟨e|∂D/∂εᵢ|e⟩/(2ω²) = −∂ln ω/∂εᵢ, where D is the dynamical matrix, and its volume parameter is the mean of γ along x, y and z. The optical modes at Γ are these. Each tensor is given the relaxed structure's symmetry, since a supercell can have less. Modes within 0.005 THz share their mean.

| Mode | THz | Mostly | γ xx | γ yy | γ zz | γ volume |
| --- | --- | --- | --- | --- | --- | --- |
| 4 | 0.59 | Pt 56% | 1.06 | 2.37 | 0.56 | 1.33 |
| 5 | 0.59 | Pt 56% | 1.06 | 2.37 | 0.56 | 1.33 |
| 6 | 0.75 | Pt 61% | 1.74 | 1.98 | 0.41 | 1.38 |
| 7 | 0.75 | Pt 60% | 1.74 | 1.98 | 0.41 | 1.38 |
| 8 | 1.07 | Pt 83% | −16.83 | 28.54 | −1.93 | 3.26 |
| 9 | 1.20 | Pt 68% | 3.48 | 0.50 | 1.20 | 1.73 |
| 10 | 1.24 | Pt 70% | −0.46 | 4.94 | 0.78 | 1.76 |
| 11 | 1.25 | Pt 56% | 1.59 | 1.39 | 4.29 | 2.42 |
| 12 | 1.41 | Pt 62% | 2.93 | −0.18 | 1.54 | 1.43 |
| 13 | 1.46 | Pt 73% | 3.81 | 1.55 | −0.60 | 1.59 |
| 14 | 1.46 | Pt 77% | 3.81 | 1.55 | −0.60 | 1.59 |
| 15 | 1.49 | Pt 91% | 11.34 | 0.80 | −1.97 | 3.39 |
| 16 | 1.55 | Pt 68% | 0.87 | 0.81 | 3.16 | 1.62 |
| 17 | 1.61 | Pt 70% | 1.45 | 6.13 | −1.53 | 2.02 |
| 18 | 1.70 | Pt 86% | 1.23 | 8.06 | −1.34 | 2.65 |
| 19 | 1.74 | Sr 60% | 5.81 | 2.88 | 2.85 | 3.85 |
| 20 | 1.82 | Sr 46% | 2.31 | 5.81 | 2.30 | 3.47 |
| 21 | 2.09 | Pt 62% | 2.66 | 0.85 | 1.35 | 1.62 |
| 22 | 2.21 | Pt 48% | 0.20 | 4.09 | 0.52 | 1.60 |
| 23 | 2.30 | Pt 64% | 2.62 | 1.27 | 2.88 | 2.26 |
| 24 | 2.37 | Pt 67% | 2.60 | 1.17 | 2.76 | 2.18 |
| 25 | 2.48 | Pt 40% | 0.17 | 3.90 | 1.24 | 1.77 |
| 26 | 2.54 | Pt 53% | 1.88 | 0.81 | 2.12 | 1.60 |
| 27 | 2.58 | Pt 56% | 1.54 | 0.42 | 2.51 | 1.49 |
| 28 | 2.66 | Pt 71% | 0.25 | 2.14 | 0.83 | 1.08 |
| 29 | 2.71 | Pt 52% | −1.33 | 5.54 | 1.36 | 1.86 |
| 30 | 2.74 | Pt 48% | 2.14 | 0.97 | 1.82 | 1.65 |
| 31 | 2.81 | Sr 40% | −0.33 | 4.37 | 1.85 | 1.96 |
| 32 | 2.85 | Pt 89% | 2.17 | 1.00 | 2.00 | 1.73 |
| 33 | 2.93 | Pt 52% | 1.81 | 2.24 | 1.76 | 1.94 |
| 34 | 2.93 | Pt 37% | 1.81 | 2.24 | 1.76 | 1.94 |
| 35 | 2.99 | Pt 75% | 3.06 | 0.40 | 2.14 | 1.87 |
| 36 | 3.04 | Pt 60% | 2.12 | 1.68 | 3.50 | 2.43 |
| 37 | 3.04 | Sr 78% | 2.12 | 1.68 | 3.50 | 2.43 |
| 38 | 3.07 | Pt 95% | 1.69 | 0.70 | 1.51 | 1.30 |
| 39 | 3.17 | Pt 67% | 0.00 | 4.81 | 0.92 | 1.91 |
| 40 | 3.24 | Pt 67% | 1.07 | 1.52 | 2.39 | 1.66 |
| 41 | 3.25 | Pt 86% | 1.37 | 1.02 | 1.83 | 1.41 |
| 42 | 3.32 | Sr 48% | 4.17 | 1.95 | 2.95 | 3.02 |
| 43 | 3.40 | Pt 61% | 1.19 | 1.40 | 1.31 | 1.30 |
| 44 | 3.44 | Pt 57% | 1.78 | 4.12 | 2.97 | 2.95 |
| 45 | 3.49 | Pt 71% | 0.97 | 1.42 | 1.25 | 1.21 |
| 46 | 3.61 | Pt 61% | 0.20 | 3.99 | 0.72 | 1.64 |
| 47 | 3.67 | Sr 54% | 2.82 | 3.01 | 5.95 | 3.93 |
| 48 | 3.81 | Pt 50% | 1.97 | 0.65 | 1.48 | 1.37 |
| 49 | 3.82 | Nb 66% | 0.41 | 3.25 | 0.88 | 1.51 |
| 50 | 3.97 | Sr 52% | 2.10 | 1.51 | 3.39 | 2.33 |
| 51 | 3.99 | Nb 62% | 2.51 | 0.43 | 1.98 | 1.64 |
| 52 | 4.13 | Pt 48% | 1.58 | 1.52 | 2.20 | 1.77 |
| 53 | 4.24 | Pt 67% | 0.50 | 2.19 | 1.48 | 1.39 |
| 54 | 4.24 | Nb 67% | 0.50 | 2.19 | 1.48 | 1.39 |
| 55 | 4.39 | Nb 61% | 1.80 | 0.74 | 1.20 | 1.25 |
| 56 | 4.58 | Sr 68% | 2.57 | 2.46 | 4.33 | 3.12 |
| 57 | 4.58 | Nb 75% | 1.05 | 2.93 | 0.51 | 1.50 |
| 58 | 4.62 | Nb 70% | 2.10 | 1.20 | 1.15 | 1.48 |
| 59 | 4.67 | Nb 64% | 1.33 | 1.03 | 1.64 | 1.34 |
| 60 | 4.82 | Nb 80% | 1.99 | 0.91 | 0.90 | 1.26 |
| 61 | 4.94 | Nb 83% | 1.25 | 2.55 | 0.54 | 1.44 |
| 62 | 4.98 | Nb 77% | 2.10 | 1.14 | 0.74 | 1.33 |
| 63 | 5.02 | Sr 97% | 1.13 | 1.11 | 0.83 | 1.02 |
| 64 | 5.02 | Sr 91% | 1.13 | 1.11 | 0.83 | 1.02 |
| 65 | 5.08 | Nb 89% | 1.64 | 2.03 | 0.63 | 1.43 |
| 66 | 5.10 | Nb 91% | 1.53 | 1.29 | 0.86 | 1.23 |
| 67 | 5.17 | Nb 87% | 1.03 | 2.70 | 0.73 | 1.49 |
| 68 | 5.25 | Nb 86% | 1.58 | 1.32 | 0.92 | 1.27 |
| 69 | 5.26 | Nb 81% | 1.12 | 2.52 | 0.67 | 1.44 |
| 70 | 5.33 | Nb 85% | 1.32 | 1.37 | 0.88 | 1.19 |
| 71 | 5.36 | Nb 95% | 1.24 | 1.15 | 1.41 | 1.27 |
| 72 | 5.44 | Nb 87% | 1.51 | 2.12 | 0.58 | 1.40 |
| 73 | 5.50 | Nb 94% | 0.65 | 0.80 | 2.04 | 1.16 |
| 74 | 5.52 | Nb 96% | 1.13 | 0.43 | 1.35 | 0.97 |
| 75 | 5.56 | Nb 91% | 1.79 | 1.06 | 1.09 | 1.31 |
| 76 | 5.58 | Nb 86% | 1.61 | 2.42 | 0.59 | 1.54 |
| 77 | 5.60 | Nb 93% | 1.76 | 1.34 | 0.93 | 1.35 |
| 78 | 5.63 | Nb 94% | 1.79 | 0.77 | 1.20 | 1.25 |
| 79 | 5.72 | Nb 94% | 0.70 | 0.99 | 1.42 | 1.03 |
| 80 | 5.76 | Nb 93% | 1.53 | 1.03 | 1.09 | 1.21 |
| 81 | 5.79 | Nb 94% | 1.15 | 0.97 | 1.35 | 1.16 |
| 82 | 5.82 | Nb 86% | 1.18 | 1.39 | 1.11 | 1.23 |
| 83 | 5.82 | Nb 97% | 1.18 | 1.39 | 1.11 | 1.23 |
| 84 | 5.89 | Nb 79% | 2.02 | 0.86 | 1.11 | 1.33 |
| 85 | 6.05 | Nb 97% | 0.29 | 0.64 | 1.47 | 0.80 |
| 86 | 6.10 | Nb 94% | 0.60 | 0.82 | 1.53 | 0.99 |
| 87 | 6.12 | Nb 91% | 1.51 | 2.91 | 0.57 | 1.66 |
| 88 | 6.18 | Nb 96% | 1.12 | 0.84 | 1.54 | 1.17 |
| 89 | 6.23 | Nb 91% | 1.22 | 0.51 | 1.34 | 1.02 |
| 90 | 6.32 | Nb 95% | 1.31 | 1.00 | 1.12 | 1.14 |
| 91 | 6.41 | Nb 94% | 2.01 | 1.46 | 0.97 | 1.48 |
| 92 | 6.47 | Nb 93% | 1.40 | 1.81 | 0.77 | 1.33 |
| 93 | 6.47 | Nb 94% | 1.40 | 1.81 | 0.77 | 1.33 |
| 94 | 6.56 | Nb 97% | 0.49 | 2.51 | 1.01 | 1.34 |
| 95 | 6.61 | Nb 94% | 1.27 | 2.55 | 0.63 | 1.48 |
| 96 | 6.69 | Nb 95% | 2.34 | 1.30 | 0.96 | 1.53 |
| 97 | 6.77 | Nb 95% | 2.14 | 1.26 | 0.88 | 1.43 |
| 98 | 6.83 | Nb 94% | 1.92 | 1.28 | 0.87 | 1.36 |
| 99 | 6.86 | Nb 99% | 1.16 | 2.13 | 0.89 | 1.39 |
| 100 | 6.93 | Nb 95% | 1.81 | 0.98 | 1.01 | 1.26 |
| 101 | 6.95 | Nb 95% | 1.55 | 0.99 | 1.06 | 1.20 |
| 102 | 6.96 | Nb 98% | 1.59 | 2.69 | 0.90 | 1.73 |
| 103 | 7.02 | Nb 98% | 1.08 | 1.16 | 1.19 | 1.15 |
| 104 | 7.11 | Nb 96% | 1.24 | 2.36 | 0.91 | 1.50 |
| 105 | 7.16 | Nb 96% | 1.29 | 2.40 | 0.91 | 1.53 |
| 106 | 7.39 | Nb 95% | 1.83 | 1.03 | 0.96 | 1.27 |
| 107 | 7.44 | Nb 99% | 1.33 | 1.48 | 0.91 | 1.24 |
| 108 | 7.58 | Nb 97% | 1.64 | 1.18 | 0.98 | 1.27 |

Over the whole mesh, with the branches numbered by frequency at each wave vector:

| Branch | Range (THz) | Mean γ | Its standard deviation | Heat capacity at 300 K (k) | Mostly |
| --- | --- | --- | --- | --- | --- |
| 1 | 0.27 to 1.32 | 2.79 | 1.39 | 0.997 | Pt 70% |
| 2 | 0.30 to 1.47 | 1.74 | 0.61 | 0.997 | Pt 73% |
| 3 | 0.49 to 1.64 | 1.17 | 0.48 | 0.996 | Pt 73% |
| 4 | 0.56 to 1.77 | 1.50 | 0.33 | 0.996 | Pt 67% |
| 5 | 0.61 to 1.80 | 1.56 | 0.33 | 0.995 | Pt 68% |
| 6 | 0.82 to 1.85 | 1.70 | 0.35 | 0.995 | Pt 74% |
| 7 | 0.85 to 1.93 | 1.53 | 0.42 | 0.994 | Pt 73% |
| 8 | 1.07 to 1.96 | 1.60 | 0.59 | 0.994 | Pt 71% |
| 9 | 1.12 to 2.04 | 1.95 | 0.66 | 0.993 | Pt 71% |
| 10 | 1.19 to 2.07 | 1.70 | 0.56 | 0.993 | Pt 73% |
| 11 | 1.23 to 2.08 | 1.66 | 0.61 | 0.993 | Pt 75% |
| 12 | 1.43 to 2.16 | 1.76 | 0.53 | 0.992 | Pt 69% |
| 13 | 1.47 to 2.24 | 1.80 | 0.41 | 0.992 | Pt 71% |
| 14 | 1.49 to 2.32 | 1.65 | 0.46 | 0.991 | Pt 71% |
| 15 | 1.50 to 2.33 | 1.61 | 0.55 | 0.991 | Pt 75% |
| 16 | 1.62 to 2.35 | 1.43 | 0.49 | 0.991 | Pt 77% |
| 17 | 1.71 to 2.42 | 1.71 | 0.55 | 0.990 | Pt 75% |
| 18 | 1.73 to 2.45 | 1.72 | 0.65 | 0.990 | Pt 74% |
| 19 | 1.76 to 2.54 | 1.85 | 0.67 | 0.989 | Pt 68% |
| 20 | 1.83 to 2.55 | 1.56 | 0.48 | 0.989 | Pt 75% |
| 21 | 2.07 to 2.62 | 1.63 | 0.41 | 0.988 | Pt 75% |
| 22 | 2.15 to 2.71 | 1.58 | 0.37 | 0.987 | Pt 74% |
| 23 | 2.24 to 2.72 | 1.56 | 0.26 | 0.986 | Pt 71% |
| 24 | 2.37 to 2.74 | 1.41 | 0.26 | 0.986 | Pt 73% |
| 25 | 2.50 to 2.79 | 1.53 | 0.29 | 0.985 | Pt 67% |
| 26 | 2.55 to 2.85 | 1.55 | 0.34 | 0.984 | Pt 69% |
| 27 | 2.63 to 2.88 | 1.69 | 0.32 | 0.984 | Pt 66% |
| 28 | 2.67 to 2.89 | 1.70 | 0.34 | 0.984 | Pt 66% |
| 29 | 2.72 to 2.94 | 1.66 | 0.29 | 0.983 | Pt 69% |
| 30 | 2.74 to 2.98 | 1.74 | 0.28 | 0.983 | Pt 66% |
| 31 | 2.80 to 3.03 | 1.73 | 0.34 | 0.982 | Pt 66% |
| 32 | 2.85 to 3.10 | 1.83 | 0.38 | 0.981 | Pt 69% |
| 33 | 2.91 to 3.13 | 1.69 | 0.33 | 0.981 | Pt 68% |
| 34 | 2.95 to 3.25 | 1.80 | 0.23 | 0.980 | Pt 62% |
| 35 | 2.99 to 3.25 | 1.78 | 0.26 | 0.979 | Pt 60% |
| 36 | 3.02 to 3.33 | 1.75 | 0.23 | 0.978 | Pt 55% |
| 37 | 3.05 to 3.40 | 2.06 | 0.55 | 0.978 | Pt 46% |
| 38 | 3.06 to 3.44 | 2.18 | 0.49 | 0.977 | Sr 39% |
| 39 | 3.12 to 3.51 | 1.96 | 0.43 | 0.976 | Pt 44% |
| 40 | 3.20 to 3.67 | 1.95 | 0.36 | 0.975 | Pt 44% |
| 41 | 3.26 to 3.70 | 1.76 | 0.33 | 0.974 | Pt 50% |
| 42 | 3.34 to 3.74 | 2.05 | 0.43 | 0.973 | Pt 43% |
| 43 | 3.40 to 3.82 | 2.04 | 0.37 | 0.973 | Pt 45% |
| 44 | 3.44 to 3.89 | 2.04 | 0.42 | 0.972 | Pt 45% |
| 45 | 3.50 to 3.91 | 1.80 | 0.53 | 0.971 | Nb 45% |
| 46 | 3.62 to 4.01 | 1.69 | 0.50 | 0.969 | Nb 47% |
| 47 | 3.68 to 4.03 | 1.99 | 0.77 | 0.969 | Nb 41% |
| 48 | 3.73 to 4.09 | 1.98 | 0.57 | 0.967 | Nb 46% |
| 49 | 3.82 to 4.15 | 1.86 | 0.62 | 0.966 | Nb 52% |
| 50 | 3.92 to 4.24 | 1.93 | 0.58 | 0.965 | Nb 47% |
| 51 | 4.00 to 4.28 | 1.67 | 0.50 | 0.964 | Nb 60% |
| 52 | 4.09 to 4.30 | 1.44 | 0.18 | 0.963 | Nb 60% |
| 53 | 4.12 to 4.40 | 1.43 | 0.20 | 0.962 | Nb 67% |
| 54 | 4.20 to 4.45 | 1.56 | 0.36 | 0.961 | Nb 65% |
| 55 | 4.22 to 4.50 | 1.67 | 0.59 | 0.960 | Nb 58% |
| 56 | 4.27 to 4.57 | 1.70 | 0.61 | 0.959 | Nb 65% |
| 57 | 4.34 to 4.62 | 1.39 | 0.25 | 0.958 | Nb 73% |
| 58 | 4.40 to 4.68 | 1.32 | 0.13 | 0.957 | Nb 73% |
| 59 | 4.46 to 4.75 | 1.30 | 0.19 | 0.955 | Nb 74% |
| 60 | 4.53 to 4.81 | 1.27 | 0.11 | 0.954 | Nb 76% |
| 61 | 4.60 to 4.93 | 1.27 | 0.11 | 0.953 | Nb 76% |
| 62 | 4.66 to 4.99 | 1.27 | 0.09 | 0.952 | Nb 81% |
| 63 | 4.70 to 5.00 | 1.24 | 0.08 | 0.951 | Nb 76% |
| 64 | 4.80 to 5.02 | 1.25 | 0.11 | 0.950 | Nb 77% |
| 65 | 4.84 to 5.06 | 1.28 | 0.09 | 0.949 | Nb 79% |
| 66 | 4.90 to 5.13 | 1.28 | 0.08 | 0.949 | Nb 82% |
| 67 | 4.90 to 5.18 | 1.27 | 0.09 | 0.948 | Nb 79% |
| 68 | 4.96 to 5.24 | 1.22 | 0.10 | 0.947 | Nb 84% |
| 69 | 4.98 to 5.25 | 1.24 | 0.11 | 0.946 | Nb 83% |
| 70 | 5.00 to 5.32 | 1.26 | 0.11 | 0.945 | Nb 84% |
| 71 | 5.02 to 5.35 | 1.26 | 0.10 | 0.944 | Nb 84% |
| 72 | 5.13 to 5.43 | 1.28 | 0.11 | 0.943 | Nb 88% |
| 73 | 5.18 to 5.46 | 1.30 | 0.08 | 0.942 | Nb 82% |
| 74 | 5.23 to 5.50 | 1.26 | 0.09 | 0.942 | Nb 87% |
| 75 | 5.27 to 5.54 | 1.29 | 0.11 | 0.941 | Nb 85% |
| 76 | 5.27 to 5.58 | 1.28 | 0.10 | 0.940 | Nb 86% |
| 77 | 5.33 to 5.60 | 1.28 | 0.12 | 0.939 | Nb 88% |
| 78 | 5.37 to 5.64 | 1.28 | 0.12 | 0.937 | Nb 89% |
| 79 | 5.39 to 5.72 | 1.23 | 0.10 | 0.936 | Nb 89% |
| 80 | 5.43 to 5.76 | 1.23 | 0.11 | 0.935 | Nb 91% |
| 81 | 5.47 to 5.81 | 1.24 | 0.10 | 0.934 | Nb 89% |
| 82 | 5.52 to 5.84 | 1.24 | 0.10 | 0.933 | Nb 89% |
| 83 | 5.58 to 5.90 | 1.28 | 0.07 | 0.932 | Nb 88% |
| 84 | 5.63 to 5.97 | 1.26 | 0.09 | 0.931 | Nb 88% |
| 85 | 5.71 to 6.03 | 1.23 | 0.12 | 0.929 | Nb 90% |
| 86 | 5.81 to 6.08 | 1.29 | 0.10 | 0.927 | Nb 90% |
| 87 | 5.94 to 6.11 | 1.31 | 0.09 | 0.926 | Nb 90% |
| 88 | 5.98 to 6.22 | 1.31 | 0.09 | 0.924 | Nb 91% |
| 89 | 6.10 to 6.38 | 1.35 | 0.11 | 0.922 | Nb 92% |
| 90 | 6.18 to 6.40 | 1.33 | 0.10 | 0.920 | Nb 93% |
| 91 | 6.26 to 6.48 | 1.43 | 0.10 | 0.917 | Nb 95% |
| 92 | 6.39 to 6.53 | 1.40 | 0.09 | 0.915 | Nb 95% |
| 93 | 6.42 to 6.57 | 1.42 | 0.11 | 0.914 | Nb 95% |
| 94 | 6.46 to 6.68 | 1.44 | 0.12 | 0.913 | Nb 96% |
| 95 | 6.54 to 6.73 | 1.40 | 0.09 | 0.911 | Nb 97% |
| 96 | 6.61 to 6.76 | 1.41 | 0.09 | 0.910 | Nb 97% |
| 97 | 6.65 to 6.80 | 1.41 | 0.08 | 0.909 | Nb 97% |
| 98 | 6.71 to 6.84 | 1.38 | 0.06 | 0.907 | Nb 96% |
| 99 | 6.78 to 6.96 | 1.39 | 0.04 | 0.906 | Nb 96% |
| 100 | 6.80 to 6.99 | 1.35 | 0.06 | 0.904 | Nb 96% |
| 101 | 6.84 to 7.05 | 1.43 | 0.10 | 0.903 | Nb 96% |
| 102 | 6.89 to 7.13 | 1.37 | 0.08 | 0.902 | Nb 96% |
| 103 | 6.95 to 7.17 | 1.35 | 0.08 | 0.900 | Nb 96% |
| 104 | 7.03 to 7.29 | 1.37 | 0.05 | 0.899 | Nb 96% |
| 105 | 7.05 to 7.37 | 1.38 | 0.06 | 0.897 | Nb 96% |
| 106 | 7.11 to 7.40 | 1.30 | 0.05 | 0.895 | Nb 96% |
| 107 | 7.28 to 7.47 | 1.25 | 0.02 | 0.892 | Nb 96% |
| 108 | 7.40 to 7.61 | 1.25 | 0.05 | 0.888 | Nb 97% |

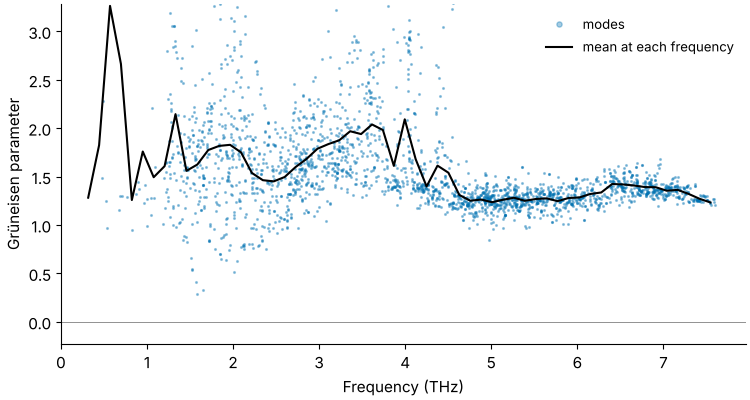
The volume Grüneisen parameters of 2,500 modes of S16 picked at random from the mesh, of which 13 lie outside the plot. A positive one softens as the crystal swells. Modes with a negative one hold 0.0% of the heat capacity at 300 K.

#### Expansion to first order

Warming at a fixed cell builds up a thermal pressure, positive in compression, whose slope with temperature is Σ c·γᵢ/V over the modes, where c is a mode's heat capacity. Letting the cell yield turns that into α = S·Σ c·γ/V. At 300 K, Cv = 2.8677 k per atom and V = 19.159 Å³ per atom, so Cv/V = 2.0665 MPa/K.

| Direction | γ, weighted by heat capacity | Thermal pressure's slope (MPa/K) | α (10⁻⁶/K) |
| --- | --- | --- | --- |
| xx | 1.397 | 2.886 | 5.19 |
| yy | 1.966 | 4.063 | 14.04 |
| zz | 1.251 | 2.585 | 5.02 |
| yz | 0.000 | 0.000 | 0.00 |
| xz | 0.017 | 0.034 | 1.02 |
| xy | 0.000 | 0.000 | 0.00 |

The first three add up to a volume coefficient of 24.3×10⁻⁶/K, and the shears are engineering strains. The tensor's principal values are 4.6, 5.6, 14.0×10⁻⁶/K. Zero-point motion alone swells the static cell by 0.25% in volume. The heat capacity at constant pressure adds T·V·α·C·α, which is 0.0354 k per atom at 300 K.

| T (K) | γ = αBV/Cv | α along a (10⁻⁶/K) | along b | along c | α volume | Volume over the static one (%) | Cp (J/(K mol of atoms)) |
| --- | --- | --- | --- | --- | --- | --- | --- |
| 30 | 1.620 | 0.00 | 4.47 | −0.23 | 4.27 | 0.253 | 3.882 |
| 40 | 1.617 | 0.46 | 6.00 | 0.54 | 7.03 | 0.258 | 6.415 |
| 50 | 1.601 | 1.01 | 7.31 | 1.31 | 9.67 | 0.267 | 8.916 |
| 75 | 1.560 | 2.34 | 9.76 | 2.74 | 14.89 | 0.298 | 14.107 |
| 100 | 1.535 | 3.30 | 11.28 | 3.57 | 18.21 | 0.340 | 17.543 |
| 125 | 1.522 | 3.92 | 12.22 | 4.06 | 20.27 | 0.388 | 19.724 |
| 150 | 1.514 | 4.34 | 12.82 | 4.36 | 21.59 | 0.440 | 21.140 |
| 200 | 1.505 | 4.81 | 13.50 | 4.69 | 23.07 | 0.552 | 22.766 |
| 250 | 1.501 | 5.05 | 13.84 | 4.86 | 23.82 | 0.670 | 23.625 |
| 300 | 1.499 | 5.19 | 14.04 | 4.95 | 24.25 | 0.790 | 24.138 |
| 350 | 1.498 | 5.27 | 14.16 | 5.01 | 24.52 | 0.912 | 24.477 |
| 400 | 1.497 | 5.33 | 14.24 | 5.05 | 24.69 | 1.035 | 24.720 |
| 450 | 1.496 | 5.37 | 14.29 | 5.07 | 24.81 | 1.159 | 24.905 |
| 500 | 1.496 | 5.40 | 14.33 | 5.09 | 24.90 | 1.283 | 25.053 |
| 600 | 1.495 | 5.44 | 14.39 | 5.12 | 25.01 | 1.533 | 25.285 |
| 700 | 1.495 | 5.46 | 14.42 | 5.13 | 25.08 | 1.783 | 25.467 |
| 800 | 1.495 | 5.47 | 14.44 | 5.14 | 25.13 | 2.034 | 25.624 |
| 900 | 1.495 | 5.48 | 14.45 | 5.15 | 25.16 | 2.286 | 25.764 |
| 1000 | 1.494 | 5.49 | 14.46 | 5.15 | 25.18 | 2.538 | 25.896 |

Under 30 K the mesh is too coarse for the few modes that count.

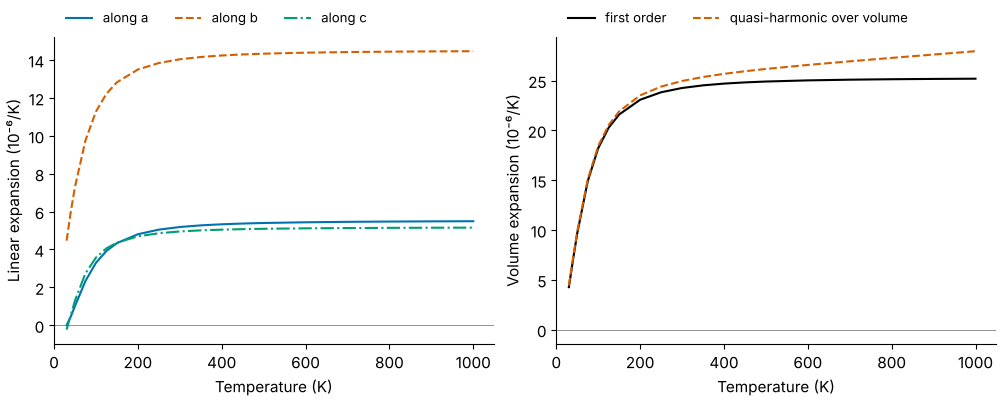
The coefficients of thermal expansion of S16, along the conventional cell's axes to first order (left) and of its volume (right). The quasi-harmonic curve ends where its least free energy leaves the volumes in the fit, or at 1,000 K.

#### The quasi-harmonic approximation over volume

At each of these volumes the cell's shape and the atoms were relaxed in the static potential, and the phonons were calculated again. Energies are in meV per atom, the static one being measured from the static minimum.

| Change (%) | Volume (Å³/atom) | Static energy | Static pressure (GPa) | Lowest mode (THz) | Mean (THz) | Phonons' free energy at 0 K | 300 K | 600 K | 900 K | In the fit |
| --- | --- | --- | --- | --- | --- | --- | --- | --- | --- | --- |
| −3.5 | 18.489 | 10.17 | 5.059 | 0.28 | 4.513 | 27.99 | −31.50 | −173.44 | −355.31 | yes |
| −2.0 | 18.776 | 3.21 | 2.746 | 0.28 | 4.413 | 27.38 | −33.34 | −177.00 | −360.62 | yes |
| −1.0 | 18.968 | 0.78 | 1.325 | 0.27 | 4.349 | 26.98 | −34.56 | −179.36 | −364.14 | yes |
| 0.0 | 19.159 | 0.00 | 0.000 | 0.27 | 4.287 | 26.59 | −35.77 | −181.70 | −367.63 | yes |
| 1.0 | 19.351 | 0.75 | −1.232 | 0.27 | 4.227 | 26.22 | −36.97 | −184.03 | −371.11 | yes |
| 2.0 | 19.543 | 2.91 | −2.375 | 0.26 | 4.168 | 25.86 | −38.17 | −186.36 | −374.58 | yes |
| 3.5 | 19.830 | 8.57 | −3.889 | 0.25 | 4.089 | 25.37 | −39.85 | −189.64 | −379.47 | yes |
| 5.0 | 20.117 | 16.68 | −5.094 | 0.22 | 4.018 | 24.92 | −41.49 | −192.83 | −384.24 | yes |
| 7.0 | 20.501 | 29.91 | −5.576 | 0.02 | 3.977 | 24.67 | −42.67 | −195.16 | −387.70 | no |
| 9.5 | 20.980 | 41.96 | −3.477 | 0.14 | 4.085 | 25.34 | −40.99 | −191.94 | −382.93 | no |

Modes that are imaginary or under 0.1 THz are left out of the sums, and take their entropy with them. So the fit uses the longest run of volumes round the static one in which a real lowest mode keeps a third of its frequency, the share that is left out changes by under 0.05%, the cell relaxed, and the results lie on smooth curves.

The static energy is fitted by a third-order Birch–Murnaghan curve, which gives the calculated pressures within 0.12 GPa, and the phonons' free energy by a parabola, which misses it at 300 K by at most 0.034 meV per atom. Their sum F is least at the equilibrium volume. There B = V·∂²F/∂V², α = (∂s/∂V)/B with s the entropy, and Cp = Cv + T·V·B·α².

| T (K) | Volume (Å³/atom) | B (GPa) | α volume (10⁻⁶/K) | The same to first order | Cp (J/(K mol of atoms)) |
| --- | --- | --- | --- | --- | --- |
| 0 | 19.2046 | 126.1 | 0.0 | 0.0 | 0.000 |
| 50 | 19.2083 | 125.8 | 9.9 | 9.7 | 8.963 |
| 75 | 19.2144 | 125.4 | 15.1 | 14.9 | 14.157 |
| 100 | 19.2225 | 125.0 | 18.4 | 18.2 | 17.587 |
| 125 | 19.2319 | 124.6 | 20.5 | 20.3 | 19.759 |
| 150 | 19.2421 | 124.2 | 21.9 | 21.6 | 21.166 |
| 200 | 19.2641 | 123.3 | 23.5 | 23.1 | 22.779 |
| 250 | 19.2873 | 122.4 | 24.4 | 23.8 | 23.626 |
| 300 | 19.3109 | 121.6 | 25.0 | 24.3 | 24.131 |
| 350 | 19.3353 | 120.7 | 25.4 | 24.5 | 24.463 |
| 400 | 19.3601 | 119.8 | 25.7 | 24.7 | 24.699 |
| 450 | 19.3850 | 118.9 | 25.9 | 24.8 | 24.879 |
| 500 | 19.4102 | 118.1 | 26.2 | 24.9 | 25.023 |
| 600 | 19.4615 | 116.3 | 26.6 | 25.0 | 25.249 |
| 700 | 19.5136 | 114.6 | 26.9 | 25.1 | 25.428 |
| 800 | 19.5666 | 112.8 | 27.3 | 25.1 | 25.583 |
| 900 | 19.6203 | 111.1 | 27.6 | 25.2 | 25.725 |
| 1000 | 19.6749 | 109.4 | 27.9 | 25.2 | 25.859 |

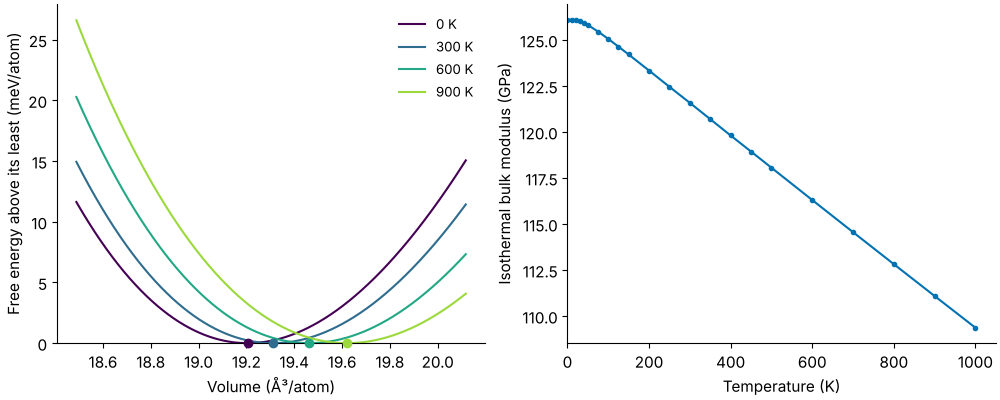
The fitted quasi-harmonic free energy of S16 against volume, each curve measured from its own lowest value, with a dot on each minimum that lies inside the range (left). The bulk modulus is the curvature at the minimum (right).

#### Error bars

The first-order calculation was repeated with a supercell of 1080 atoms, a mesh of 10×10×2 and strains of ±1.0%. Its lowest mode is 0.34 THz. At 300 K the two runs give the following.

| Run | α along a (10⁻⁶/K) | along b | along c | α volume | γ = αBV/Cv | Static B (GPa) | Cp (J/(K mol of atoms)) | Entropy (J/(K mol of atoms)) |
| --- | --- | --- | --- | --- | --- | --- | --- | --- |
| Main | 5.19 | 14.04 | 4.95 | 24.25 | 1.50 | 127.75 | 24.14 | 37.58 |
| Repeated | 5.18 | 13.62 | 5.16 | 24.01 | 1.49 | 127.84 | 24.13 | 37.58 |

The fit over volume was repeated without an outer volume.

| Fit | B (GPa) | α volume (10⁻⁶/K) |
| --- | --- | --- |
| All volumes | 121.58 | 24.95 |
| Without the smallest | 122.73 | 24.84 |
| Without the largest | 122.28 | 24.92 |

The potential was tested against r²SCAN+rVV10 in a cell of 36 atoms of S16, at rest and with every atom moved at random by about 0.06 Å along each axis, one way and then the opposite way. The part of the forces that changes sign is harmonic, and the part that keeps its sign is anharmonic.

| Part | DFT's rms force (eV/Å) | The potential's over DFT's, by least squares | Rms miss |
| --- | --- | --- | --- |
| Harmonic | 0.6806 | 1.02 | 7% |
| Anharmonic | 0.0726 | 0.94 | 27% |

Scaling each set of constants to match DFT gives a further row. The expansion goes as the cubic constants over the square of the harmonic ones, γ as their plain ratio, B as the harmonic ones, and the entropy as −1.5R times their logarithm.

| Value | Source | Arithmetic | Change |
| --- | --- | --- | --- |
| Volume expansion, first order (10⁻⁶/K) | supercell, mesh and strain | 24.01 − 24.25 | −0.24 |
| Volume expansion, first order (10⁻⁶/K) | the two theories | 24.95 − 24.25 | 0.70 |
| Volume expansion, first order (10⁻⁶/K) | the overall force ratio to DFT | 24.25 × (1.02²/0.94 − 1) | 2.59 |
| Volume expansion, quasi-harmonic over volume (10⁻⁶/K) | the two theories | 24.25 − 24.95 | −0.70 |
| Volume expansion, quasi-harmonic over volume (10⁻⁶/K) | the fit's range | 24.84 − 24.95 | −0.11 |
| Volume expansion, quasi-harmonic over volume (10⁻⁶/K) | the overall force ratio to DFT | 24.95 × (1.02²/0.94 − 1) | 2.66 |
| Grüneisen parameter, αBV/Cv | supercell, mesh and strain | 1.49 − 1.50 | −0.01 |
| Grüneisen parameter, αBV/Cv | the two theories | 0.70 × 0.0618, which is BV/Cv in 10⁶ K | 0.04 |
| Grüneisen parameter, αBV/Cv | the overall force ratio to DFT | 1.50 × (1.02/0.94 − 1) | 0.13 |
| Cp (J/(K mol of atoms)) | supercell, mesh and strain | 24.13 − 24.14 | −0.01 |
| Cp (J/(K mol of atoms)) | the expansion's bar | 2 × 2.69/24.25 × 0.29, which is Cp − Cv | 0.06 |
| Vibrational entropy (J/(K mol of atoms)) | supercell, mesh and strain | 37.58 − 37.58 | 0.00 |
| Vibrational entropy (J/(K mol of atoms)) | the overall force ratio to DFT | 1.5R × ln 1.02 | 0.25 |
| Static bulk modulus (GPa) | supercell, mesh and strain | 127.84 − 127.75 | 0.09 |
| Static bulk modulus (GPa) | the overall force ratio to DFT | 127.75 × (1/1.02 − 1) | −2.50 |
| Bulk modulus, quasi-harmonic over volume (GPa) | the fit's range | 122.73 − 121.58 | 1.15 |
| Bulk modulus, quasi-harmonic over volume (GPa) | the overall force ratio to DFT | 121.58 × (1/1.02 − 1) | −2.38 |

A value's bar is the root of the sum of the squares of its changes, and at least one in the last place that is printed.

### The polymorph's values

| At 300 K | Value | Error bar | The bar covers |
| --- | --- | --- | --- |
| Volume expansion, first order (10⁻⁶/K) | 24.3 | ±2.7 | supercell, mesh and strain; the two theories; the overall force ratio to DFT |
| Volume expansion, quasi-harmonic over volume (10⁻⁶/K) | 25.0 | ±2.8 | the two theories; the fit's range; the overall force ratio to DFT |
| Grüneisen parameter, αBV/Cv | 1.50 | ±0.14 | supercell, mesh and strain; the two theories; the overall force ratio to DFT |
| Cp (J/(K mol of atoms)) | 24.14 | ±0.06 | supercell, mesh and strain; the expansion's bar |
| Vibrational entropy (J/(K mol of atoms)) | 37.58 | ±0.25 | supercell, mesh and strain; the overall force ratio to DFT |
| Static bulk modulus (GPa) | 127.8 | ±2.5 | supercell, mesh and strain; the overall force ratio to DFT |
| Bulk modulus, quasi-harmonic over volume (GPa) | 121.6 | ±2.6 | the fit's range; the overall force ratio to DFT |
| Cp (J/(g K)) | 0.191 | ±0.001 | supercell, mesh and strain; the expansion's bar |
| Debye temperature of the hot limit, from the mean square frequency (K) | 288 | not calculated | nothing |

The linear expansion of S16 at 300 K, to first order and in 10⁻⁶/K, is:

| Run | Along a | Along b | Along c | Least principal value | Middle | Greatest |
| --- | --- | --- | --- | --- | --- | --- |
| Main | 5.2 | 14.0 | 5.0 | 4.6 | 5.6 | 14.0 |
| Repeated with other settings | 5.2 | 13.6 | 5.2 | 4.8 | 5.6 | 13.6 |

No bar covers anharmonicity beyond the quasi-harmonic level or the functional's error. The test against DFT enters only as overall ratios of the forces in a fixed cell, and strains nothing, so the potential's error can be far over these bars, most of all in the bulk modulus. Values above room temperature assume that the phase survives. The electrons' heat capacity is left out.

## Thermal conductivity of the lattice of polymorph S16

The phonons here are calculated in the learned interatomic potential that was used for the structure search.

Phonons carry heat in two ways. Each mode travels as a particle until it is scattered, which gives κ = Σ c·v·v·τ/V from its heat capacity c, group velocity v and lifetime τ. Where branches lie closer together than their widths, heat also passes between them like a wave. That second part, the coherence, comes from the terms of the Green–Kubo formula that join two different branches at one wave vector, each weighted by a Lorentzian of their difference in frequency with the sum of their widths. It is negligible in simple crystals, but its share grows with temperature, and it can dominate in large or soft cells. Both need the modes' widths, and so the cubic part of the energy.

### Polymorph S16

The structure (36 atoms in the primitive cell) is at rest in the potential, and its harmonic constants come from a supercell of 2088 atoms.

#### How anharmonic it is

Six supercells were drawn at each temperature from the harmonic phonons' own distribution of displacements, with zero-point motion and without modes under 0.3 THz. The measure is the rms of the force that the harmonic constants miss, over the rms of the whole force. The test's supercell is smaller than the phonons', and has harmonic constants of its own. Perturbation theory is taken here to be rough where that passes 0.4.

| T (K) | All atoms | Sr | Nb | Pt |
| --- | --- | --- | --- | --- |
| 100 | 0.108 | 0.113 | 0.086 | 0.157 |
| 300 | 0.192 | 0.218 | 0.141 | 0.265 |
| 600 | 0.279 | 0.309 | 0.202 | 0.373 |

#### Third-order force constants

Each atom of the primitive cell was moved by ±0.03 Å along each axis, together with each atom within 5.90 Å of it, in a supercell of 288 atoms. That took 68,544 supercells. From the force F on a third atom, Φ = −[F(+,+) − F(+,−) − F(−,+) + F(−,−)]/(4h²), where h is the step. The constants were kept for the 54,036 ordered sets of three atoms, the first in the primitive cell, that all lie within that range of one another. They should not depend on the order of the three, and averaging over the orders changed them by 3.39%. They should also sum to zero over any one atom, since moving the whole crystal costs nothing. The cut-off breaks that rule slightly, and restoring it changed them by 3.18%.

#### Widths

A mode decays into two others, or merges with one, at a rate given by the golden rule, and its width is that rate over 2π. The sum runs over a mesh of 192 wave vectors, of which 65 are distinct, with tetrahedra for the conservation of energy. Natural isotopes add a width that doesn't depend on temperature. Widths here are full widths in THz, and a lifetime is τ = 1/(2π × width). These are the optical modes at Γ. The rule fails for a mode that is wider than its frequency, and overstates the isotopes' width in a flat branch.

| Mode | THz | Width at 100 K | 300 K | 600 K | From isotopes | Lifetime at 300 K (ps) |
| --- | --- | --- | --- | --- | --- | --- |
| 4 | 0.59 | 0.0035 | 0.0115 | 0.0233 | 0.0000 | 13.8 |
| 5 | 0.59 | 0.0047 | 0.0153 | 0.0309 | 0.0000 | 10.4 |
| 6 | 0.75 | 0.0022 | 0.0078 | 0.0158 | 0.0000 | 20.4 |
| 7 | 0.75 | 0.0023 | 0.0082 | 0.0167 | 0.0000 | 19.4 |
| 8 | 1.07 | 0.0662 | 0.2176 | 0.4394 | 0.0000 | 0.731 |
| 9 | 1.20 | 0.0050 | 0.0175 | 0.0355 | 0.0000 | 9.09 |
| 10 | 1.24 | 0.0144 | 0.0484 | 0.0980 | 0.0000 | 3.28 |
| 11 | 1.25 | 0.0085 | 0.0265 | 0.0531 | 0.0000 | 6.02 |
| 12 | 1.41 | 0.0054 | 0.0192 | 0.0391 | 0.0000 | 8.27 |
| 13 | 1.46 | 0.0125 | 0.0431 | 0.0874 | 0.0000 | 3.69 |
| 14 | 1.46 | 0.0129 | 0.0445 | 0.0903 | 0.0001 | 3.57 |
| 15 | 1.49 | 0.0102 | 0.0369 | 0.0752 | 0.0001 | 4.30 |
| 16 | 1.55 | 0.0036 | 0.0118 | 0.0238 | 0.0000 | 13.5 |
| 17 | 1.61 | 0.0109 | 0.0382 | 0.0777 | 0.0001 | 4.16 |
| 18 | 1.70 | 0.0115 | 0.0409 | 0.0833 | 0.0001 | 3.88 |
| 19 | 1.74 | 0.0087 | 0.0294 | 0.0596 | 0.0001 | 5.38 |
| 20 | 1.82 | 0.0064 | 0.0225 | 0.0458 | 0.0001 | 7.02 |
| 21 | 2.09 | 0.0173 | 0.0557 | 0.1123 | 0.0001 | 2.85 |
| 22 | 2.21 | 0.0098 | 0.0349 | 0.0711 | 0.0001 | 4.55 |
| 23 | 2.30 | 0.0084 | 0.0292 | 0.0592 | 0.0001 | 5.43 |
| 24 | 2.37 | 0.0076 | 0.0264 | 0.0537 | 0.0001 | 5.99 |
| 25 | 2.48 | 0.0106 | 0.0367 | 0.0747 | 0.0000 | 4.33 |
| 26 | 2.54 | 0.0121 | 0.0400 | 0.0809 | 0.0002 | 3.96 |
| 27 | 2.58 | 0.0068 | 0.0235 | 0.0477 | 0.0001 | 6.74 |
| 28 | 2.66 | 0.1518 | 0.4501 | 0.8994 | 0.0003 | 0.353 |
| 29 | 2.71 | 0.0117 | 0.0411 | 0.0836 | 0.0002 | 3.85 |
| 30 | 2.74 | 0.0471 | 0.1427 | 0.2858 | 0.0002 | 1.11 |
| 31 | 2.81 | 0.0114 | 0.0386 | 0.0781 | 0.0001 | 4.11 |
| 32 | 2.85 | 0.0178 | 0.0597 | 0.1209 | 0.0008 | 2.63 |
| 33 | 2.93 | 0.0159 | 0.0507 | 0.1021 | 0.0002 | 3.13 |
| 34 | 2.93 | 0.0109 | 0.0357 | 0.0721 | 0.0002 | 4.43 |
| 35 | 2.99 | 0.0156 | 0.0511 | 0.1033 | 0.0002 | 3.10 |
| 36 | 3.04 | 0.0127 | 0.0424 | 0.0859 | 0.0003 | 3.73 |
| 37 | 3.04 | 0.0360 | 0.1101 | 0.2207 | 0.0002 | 1.44 |
| 38 | 3.07 | 0.0150 | 0.0511 | 0.1035 | 0.0001 | 3.11 |
| 39 | 3.17 | 0.0077 | 0.0266 | 0.0541 | 0.0002 | 5.93 |
| 40 | 3.24 | 0.0181 | 0.0571 | 0.1149 | 0.0002 | 2.78 |
| 41 | 3.25 | 0.0094 | 0.0315 | 0.0638 | 0.0003 | 5.00 |
| 42 | 3.32 | 0.0113 | 0.0348 | 0.0698 | 0.0004 | 4.51 |
| 43 | 3.40 | 0.0151 | 0.0491 | 0.0991 | 0.0001 | 3.23 |
| 44 | 3.44 | 0.0127 | 0.0386 | 0.0775 | 0.0005 | 4.07 |
| 45 | 3.49 | 0.0123 | 0.0410 | 0.0831 | 0.0002 | 3.86 |
| 46 | 3.61 | 0.0086 | 0.0293 | 0.0594 | 0.0001 | 5.41 |
| 47 | 3.67 | 0.0231 | 0.0692 | 0.1385 | 0.0005 | 2.28 |
| 48 | 3.81 | 0.0132 | 0.0433 | 0.0874 | 0.0001 | 3.67 |
| 49 | 3.82 | 0.0277 | 0.0881 | 0.1774 | 0.0000 | 1.81 |
| 50 | 3.97 | 0.0193 | 0.0581 | 0.1164 | 0.0013 | 2.68 |
| 51 | 3.99 | 0.0163 | 0.0526 | 0.1061 | 0.0005 | 3.00 |
| 52 | 4.13 | 0.0293 | 0.0899 | 0.1803 | 0.0002 | 1.77 |
| 53 | 4.24 | 0.0121 | 0.0389 | 0.0783 | 0.0003 | 4.07 |
| 54 | 4.24 | 0.0241 | 0.0774 | 0.1560 | 0.0000 | 2.06 |
| 55 | 4.39 | 0.0248 | 0.0750 | 0.1504 | 0.0001 | 2.12 |
| 56 | 4.58 | 0.0274 | 0.0778 | 0.1547 | 0.0002 | 2.04 |
| 57 | 4.58 | 0.0171 | 0.0521 | 0.1044 | 0.0001 | 3.05 |
| 58 | 4.62 | 0.0220 | 0.0657 | 0.1314 | 0.0001 | 2.42 |
| 59 | 4.67 | 0.0239 | 0.0708 | 0.1415 | 0.0001 | 2.25 |
| 60 | 4.82 | 0.0289 | 0.0875 | 0.1753 | 0.0001 | 1.82 |
| 61 | 4.94 | 0.0234 | 0.0700 | 0.1400 | 0.0001 | 2.27 |
| 62 | 4.98 | 0.0208 | 0.0625 | 0.1251 | 0.0000 | 2.55 |
| 63 | 5.02 | 0.0315 | 0.0866 | 0.1716 | 0.0010 | 1.82 |
| 64 | 5.02 | 0.0305 | 0.0842 | 0.1670 | 0.0011 | 1.87 |
| 65 | 5.08 | 0.0195 | 0.0588 | 0.1179 | 0.0001 | 2.70 |
| 66 | 5.10 | 0.0301 | 0.0917 | 0.1839 | 0.0000 | 1.74 |
| 67 | 5.17 | 0.0227 | 0.0686 | 0.1375 | 0.0000 | 2.32 |
| 68 | 5.25 | 0.0133 | 0.0384 | 0.0766 | 0.0000 | 4.14 |
| 69 | 5.26 | 0.0191 | 0.0573 | 0.1147 | 0.0000 | 2.78 |
| 70 | 5.33 | 0.0193 | 0.0563 | 0.1124 | 0.0000 | 2.82 |
| 71 | 5.36 | 0.0276 | 0.0779 | 0.1549 | 0.0000 | 2.04 |
| 72 | 5.44 | 0.0122 | 0.0356 | 0.0711 | 0.0000 | 4.47 |
| 73 | 5.50 | 0.0404 | 0.1183 | 0.2363 | 0.0000 | 1.34 |
| 74 | 5.52 | 0.0214 | 0.0601 | 0.1193 | 0.0000 | 2.65 |
| 75 | 5.56 | 0.0207 | 0.0577 | 0.1146 | 0.0000 | 2.76 |
| 76 | 5.58 | 0.0175 | 0.0500 | 0.0995 | 0.0000 | 3.18 |
| 77 | 5.60 | 0.0152 | 0.0437 | 0.0871 | 0.0000 | 3.64 |
| 78 | 5.63 | 0.0153 | 0.0429 | 0.0852 | 0.0000 | 3.71 |
| 79 | 5.72 | 0.0219 | 0.0593 | 0.1174 | 0.0000 | 2.68 |
| 80 | 5.76 | 0.0177 | 0.0486 | 0.0963 | 0.0000 | 3.27 |
| 81 | 5.79 | 0.0166 | 0.0455 | 0.0903 | 0.0000 | 3.50 |
| 82 | 5.82 | 0.0198 | 0.0573 | 0.1143 | 0.0000 | 2.78 |
| 83 | 5.82 | 0.0114 | 0.0322 | 0.0640 | 0.0000 | 4.94 |
| 84 | 5.89 | 0.0184 | 0.0499 | 0.0989 | 0.0000 | 3.19 |
| 85 | 6.05 | 0.0114 | 0.0314 | 0.0622 | 0.0000 | 5.07 |
| 86 | 6.10 | 0.0204 | 0.0552 | 0.1091 | 0.0000 | 2.89 |
| 87 | 6.12 | 0.0199 | 0.0536 | 0.1059 | 0.0000 | 2.97 |
| 88 | 6.18 | 0.0222 | 0.0602 | 0.1191 | 0.0000 | 2.64 |
| 89 | 6.23 | 0.0210 | 0.0563 | 0.1112 | 0.0000 | 2.83 |
| 90 | 6.32 | 0.0421 | 0.1140 | 0.2255 | 0.0000 | 1.40 |
| 91 | 6.41 | 0.0352 | 0.0944 | 0.1865 | 0.0000 | 1.69 |
| 92 | 6.47 | 0.0222 | 0.0599 | 0.1186 | 0.0000 | 2.66 |
| 93 | 6.47 | 0.0226 | 0.0609 | 0.1203 | 0.0000 | 2.61 |
| 94 | 6.56 | 0.0184 | 0.0491 | 0.0970 | 0.0000 | 3.24 |
| 95 | 6.61 | 0.0204 | 0.0550 | 0.1087 | 0.0000 | 2.89 |
| 96 | 6.69 | 0.0172 | 0.0454 | 0.0895 | 0.0000 | 3.51 |
| 97 | 6.77 | 0.0258 | 0.0679 | 0.1339 | 0.0000 | 2.34 |
| 98 | 6.83 | 0.0233 | 0.0612 | 0.1207 | 0.0000 | 2.60 |
| 99 | 6.86 | 0.0262 | 0.0702 | 0.1387 | 0.0000 | 2.27 |
| 100 | 6.93 | 0.0228 | 0.0598 | 0.1178 | 0.0000 | 2.66 |
| 101 | 6.95 | 0.0237 | 0.0620 | 0.1222 | 0.0000 | 2.57 |
| 102 | 6.96 | 0.0210 | 0.0550 | 0.1084 | 0.0000 | 2.89 |
| 103 | 7.02 | 0.0220 | 0.0576 | 0.1134 | 0.0000 | 2.77 |
| 104 | 7.11 | 0.0230 | 0.0603 | 0.1188 | 0.0000 | 2.64 |
| 105 | 7.16 | 0.0243 | 0.0637 | 0.1256 | 0.0000 | 2.50 |
| 106 | 7.39 | 0.0235 | 0.0598 | 0.1174 | 0.0000 | 2.66 |
| 107 | 7.44 | 0.0267 | 0.0702 | 0.1383 | 0.0000 | 2.27 |
| 108 | 7.58 | 0.0177 | 0.0451 | 0.0886 | 0.0000 | 3.53 |

Over the whole mesh at 300 K, with the branches numbered by frequency and the means weighted by heat capacity:

| Branch | Mean THz | Heat capacity (kJ/(m³ K)) | Mean speed (km/s) | Mean width (THz) | Particle conductivity (mW/(m K)) |
| --- | --- | --- | --- | --- | --- |
| 1 | 1.06 | 19.9 | 0.832 | 0.1093 | 57.7 |
| 2 | 1.20 | 19.8 | 0.700 | 0.0289 | 91.4 |
| 3 | 1.29 | 19.8 | 0.708 | 0.0504 | 124.1 |
| 4 | 1.40 | 19.9 | 0.929 | 0.0856 | 59.1 |
| 5 | 1.47 | 19.9 | 0.655 | 0.0451 | 26.4 |
| 6 | 1.54 | 19.9 | 0.761 | 0.0551 | 42.0 |
| 7 | 1.61 | 19.9 | 0.743 | 0.0857 | 20.7 |
| 8 | 1.67 | 19.9 | 0.860 | 0.0648 | 64.5 |
| 9 | 1.75 | 19.9 | 0.769 | 0.0862 | 23.3 |
| 10 | 1.80 | 19.9 | 0.712 | 0.0963 | 11.0 |
| 11 | 1.85 | 19.9 | 0.642 | 0.0960 | 13.3 |
| 12 | 1.91 | 19.9 | 0.669 | 0.0468 | 18.7 |
| 13 | 1.96 | 19.9 | 0.563 | 0.0387 | 15.7 |
| 14 | 2.01 | 19.8 | 0.620 | 0.0480 | 12.5 |
| 15 | 2.06 | 19.8 | 0.634 | 0.0593 | 13.3 |
| 16 | 2.11 | 19.8 | 0.661 | 0.0470 | 17.0 |
| 17 | 2.16 | 19.8 | 0.569 | 0.0439 | 10.7 |
| 18 | 2.19 | 19.8 | 0.565 | 0.0387 | 12.6 |
| 19 | 2.25 | 19.8 | 0.646 | 0.0558 | 14.6 |
| 20 | 2.33 | 19.8 | 0.531 | 0.1258 | 11.9 |
| 21 | 2.38 | 19.8 | 0.514 | 0.0626 | 8.0 |
| 22 | 2.46 | 19.8 | 0.416 | 0.0460 | 6.0 |
| 23 | 2.53 | 19.7 | 0.569 | 0.0431 | 16.3 |
| 24 | 2.60 | 19.7 | 0.432 | 0.0567 | 5.3 |
| 25 | 2.67 | 19.7 | 0.315 | 0.0777 | 2.4 |
| 26 | 2.71 | 19.7 | 0.424 | 0.0774 | 6.0 |
| 27 | 2.75 | 19.7 | 0.270 | 0.0731 | 2.4 |
| 28 | 2.79 | 19.7 | 0.289 | 0.0582 | 2.7 |
| 29 | 2.84 | 19.7 | 0.281 | 0.0629 | 2.3 |
| 30 | 2.87 | 19.7 | 0.216 | 0.0651 | 1.6 |
| 31 | 2.92 | 19.7 | 0.339 | 0.0697 | 2.8 |
| 32 | 2.97 | 19.6 | 0.373 | 0.0780 | 5.1 |
| 33 | 3.02 | 19.6 | 0.348 | 0.0641 | 3.8 |
| 34 | 3.09 | 19.6 | 0.285 | 0.0572 | 2.5 |
| 35 | 3.16 | 19.6 | 0.282 | 0.0468 | 2.7 |
| 36 | 3.22 | 19.6 | 0.345 | 0.0445 | 3.9 |
| 37 | 3.27 | 19.6 | 0.563 | 0.0683 | 10.3 |
| 38 | 3.31 | 19.6 | 0.414 | 0.0662 | 5.2 |
| 39 | 3.37 | 19.5 | 0.415 | 0.0629 | 5.8 |
| 40 | 3.43 | 19.5 | 0.393 | 0.0565 | 5.7 |
| 41 | 3.48 | 19.5 | 0.367 | 0.0510 | 5.8 |
| 42 | 3.55 | 19.5 | 0.405 | 0.0583 | 6.8 |
| 43 | 3.60 | 19.5 | 0.295 | 0.0600 | 2.8 |
| 44 | 3.66 | 19.5 | 0.374 | 0.0568 | 3.4 |
| 45 | 3.74 | 19.4 | 0.401 | 0.0569 | 4.2 |
| 46 | 3.82 | 19.4 | 0.539 | 0.0582 | 9.2 |
| 47 | 3.88 | 19.4 | 0.634 | 0.0584 | 18.2 |
| 48 | 3.94 | 19.4 | 0.414 | 0.0641 | 6.4 |
| 49 | 4.02 | 19.3 | 0.394 | 0.0607 | 5.8 |
| 50 | 4.09 | 19.3 | 0.344 | 0.0658 | 2.7 |
| 51 | 4.13 | 19.3 | 0.229 | 0.0592 | 1.3 |
| 52 | 4.20 | 19.3 | 0.303 | 0.0605 | 2.2 |
| 53 | 4.28 | 19.3 | 0.430 | 0.0603 | 4.1 |
| 54 | 4.34 | 19.2 | 0.581 | 0.0638 | 8.7 |
| 55 | 4.40 | 19.2 | 0.427 | 0.0617 | 3.8 |
| 56 | 4.46 | 19.2 | 0.332 | 0.0625 | 2.6 |
| 57 | 4.51 | 19.2 | 0.300 | 0.0590 | 3.4 |
| 58 | 4.57 | 19.1 | 0.387 | 0.0636 | 4.2 |
| 59 | 4.63 | 19.1 | 0.364 | 0.0638 | 3.8 |
| 60 | 4.70 | 19.1 | 0.493 | 0.0703 | 5.4 |
| 61 | 4.76 | 19.1 | 0.425 | 0.0615 | 4.9 |
| 62 | 4.80 | 19.1 | 0.346 | 0.0665 | 2.7 |
| 63 | 4.85 | 19.0 | 0.217 | 0.0610 | 1.2 |
| 64 | 4.90 | 19.0 | 0.299 | 0.0654 | 2.0 |
| 65 | 4.94 | 19.0 | 0.320 | 0.0714 | 2.2 |
| 66 | 4.98 | 19.0 | 0.250 | 0.0654 | 2.1 |
| 67 | 5.03 | 19.0 | 0.425 | 0.0674 | 4.3 |
| 68 | 5.06 | 19.0 | 0.351 | 0.0607 | 3.6 |
| 69 | 5.11 | 18.9 | 0.359 | 0.0638 | 2.9 |
| 70 | 5.15 | 18.9 | 0.292 | 0.0594 | 2.1 |
| 71 | 5.19 | 18.9 | 0.295 | 0.0642 | 2.7 |
| 72 | 5.24 | 18.9 | 0.248 | 0.0610 | 1.6 |
| 73 | 5.28 | 18.9 | 0.326 | 0.0648 | 2.5 |
| 74 | 5.32 | 18.8 | 0.228 | 0.0593 | 1.4 |
| 75 | 5.37 | 18.8 | 0.253 | 0.0557 | 1.8 |
| 76 | 5.41 | 18.8 | 0.329 | 0.0663 | 2.9 |
| 77 | 5.46 | 18.8 | 0.319 | 0.0618 | 2.3 |
| 78 | 5.52 | 18.8 | 0.250 | 0.0571 | 1.6 |
| 79 | 5.57 | 18.7 | 0.273 | 0.0555 | 1.7 |
| 80 | 5.62 | 18.7 | 0.377 | 0.0553 | 4.0 |
| 81 | 5.66 | 18.7 | 0.369 | 0.0614 | 2.9 |
| 82 | 5.71 | 18.7 | 0.311 | 0.0723 | 2.3 |
| 83 | 5.77 | 18.7 | 0.377 | 0.0546 | 3.8 |
| 84 | 5.82 | 18.6 | 0.351 | 0.0579 | 3.0 |
| 85 | 5.90 | 18.6 | 0.349 | 0.0572 | 6.2 |
| 86 | 5.96 | 18.6 | 0.262 | 0.0589 | 1.5 |
| 87 | 6.04 | 18.5 | 0.209 | 0.0619 | 1.5 |
| 88 | 6.12 | 18.5 | 0.254 | 0.0612 | 1.6 |
| 89 | 6.22 | 18.4 | 0.345 | 0.0642 | 2.9 |
| 90 | 6.28 | 18.4 | 0.330 | 0.0663 | 2.3 |
| 91 | 6.40 | 18.4 | 0.325 | 0.0609 | 2.8 |
| 92 | 6.46 | 18.3 | 0.261 | 0.0666 | 1.5 |
| 93 | 6.52 | 18.3 | 0.173 | 0.0675 | 0.7 |
| 94 | 6.57 | 18.3 | 0.255 | 0.0660 | 1.4 |
| 95 | 6.63 | 18.2 | 0.250 | 0.0642 | 1.3 |
| 96 | 6.68 | 18.2 | 0.212 | 0.0606 | 1.0 |
| 97 | 6.73 | 18.2 | 0.194 | 0.0689 | 0.7 |
| 98 | 6.79 | 18.2 | 0.181 | 0.0660 | 0.8 |
| 99 | 6.86 | 18.1 | 0.174 | 0.0667 | 0.7 |
| 100 | 6.90 | 18.1 | 0.168 | 0.0636 | 0.5 |
| 101 | 6.95 | 18.1 | 0.188 | 0.0795 | 0.6 |
| 102 | 7.00 | 18.1 | 0.196 | 0.0832 | 0.6 |
| 103 | 7.06 | 18.0 | 0.194 | 0.0669 | 0.8 |
| 104 | 7.12 | 18.0 | 0.234 | 0.0628 | 1.3 |
| 105 | 7.17 | 18.0 | 0.239 | 0.0676 | 1.4 |
| 106 | 7.27 | 17.9 | 0.287 | 0.0751 | 1.3 |
| 107 | 7.38 | 17.8 | 0.143 | 0.0551 | 0.4 |
| 108 | 7.52 | 17.8 | 0.154 | 0.0513 | 0.5 |

The heat capacity comes to 2.07 MJ/(m³ K), and the last column to 0.963 W/(m K). The mean mode moves at 0.40 km/s and has a width of 0.063 THz, against a mean spacing between branches of 7.61/108 = 0.070 THz. Weighted by the particle conductivity, the median speed is 1.43 km/s, the median lifetime 5.9 ps and the median mean free path 6.6 nm.

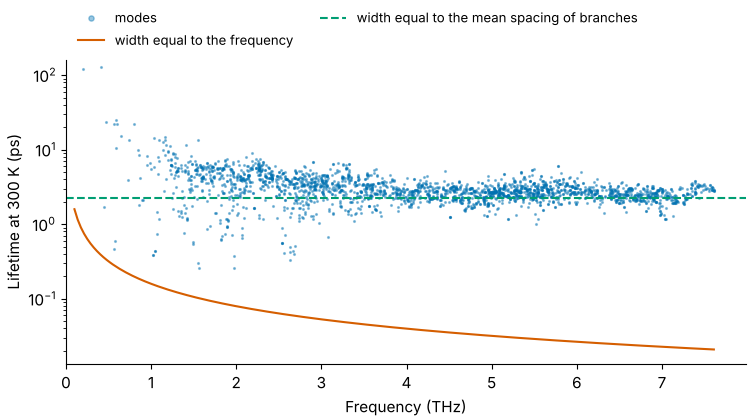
The lifetimes at 300 K of 2,500 modes of S16, picked at random from the mesh's distinct wave vectors. Modes below the dashed line overlap their neighbours, as do some above it where branches crowd. Below the solid line a mode would hardly oscillate, and none of those drawn lies there.

#### The conductivity

Conductivities are in W/(m K). x, y and z are the Cartesian axes in which the conventional cell's unit vectors are a = (−1.000, 0.000, 0.002), b = (0.000, 1.000, 0.000), c = (0.071, 0.000, −0.997).

| T (K) | xx | yy | zz | yz | xz | xy | Mean as particles | Mean between branches | Mean in total | Width ÷ frequency, capped at 100%, mean by heat capacity |
| --- | --- | --- | --- | --- | --- | --- | --- | --- | --- | --- |
| 50 | 7.182 | 5.860 | 5.280 | 0.000 | −0.020 | 0.000 | 6.010 | 0.097 | 6.107 | 0.4% |
| 100 | 3.771 | 3.353 | 2.096 | 0.000 | −0.012 | 0.000 | 2.856 | 0.218 | 3.073 | 0.7% |
| 150 | 2.699 | 2.489 | 1.365 | 0.000 | −0.009 | 0.000 | 1.910 | 0.274 | 2.184 | 1.0% |
| 200 | 2.149 | 2.024 | 1.047 | 0.000 | −0.007 | 0.000 | 1.438 | 0.302 | 1.740 | 1.3% |
| 300 | 1.584 | 1.530 | 0.757 | 0.000 | −0.005 | 0.000 | 0.963 | 0.328 | 1.291 | 1.9% |
| 400 | 1.294 | 1.269 | 0.625 | 0.000 | −0.005 | 0.000 | 0.723 | 0.339 | 1.062 | 2.5% |
| 500 | 1.116 | 1.105 | 0.550 | 0.000 | −0.004 | 0.000 | 0.579 | 0.344 | 0.924 | 3.2% |
| 600 | 0.995 | 0.992 | 0.503 | 0.000 | −0.004 | 0.000 | 0.483 | 0.347 | 0.830 | 3.8% |
| 750 | 0.871 | 0.875 | 0.459 | 0.000 | −0.004 | 0.000 | 0.387 | 0.349 | 0.735 | 4.7% |
| 900 | 0.787 | 0.794 | 0.431 | 0.000 | −0.004 | 0.000 | 0.322 | 0.348 | 0.670 | 5.6% |

At 300 K the principal values are 0.757, 1.53 and 1.58, and the terms between branches give 25% of the mean. From 300 to 600 K the mean goes as T to the power −0.64, where particles with a classical heat capacity would give −1. The value at 50 K hangs on few modes, and is the least sure.

With the heat capacity C, the mean conductivity gives the diffusivity κ/C, which sets how fast a change of temperature spreads, and the effusivity √(κC), which sets how much heat a surface takes up.

| T (K) | κ (W/(m K)) | C (MJ/(m³ K)) | Diffusivity (mm²/s) | Effusivity (W √s/(m² K)) |
| --- | --- | --- | --- | --- |
| 100 | 3.07 | 1.52 | 2.03 | 2160 |
| 300 | 1.29 | 2.07 | 0.625 | 1630 |
| 600 | 0.830 | 2.14 | 0.388 | 1330 |

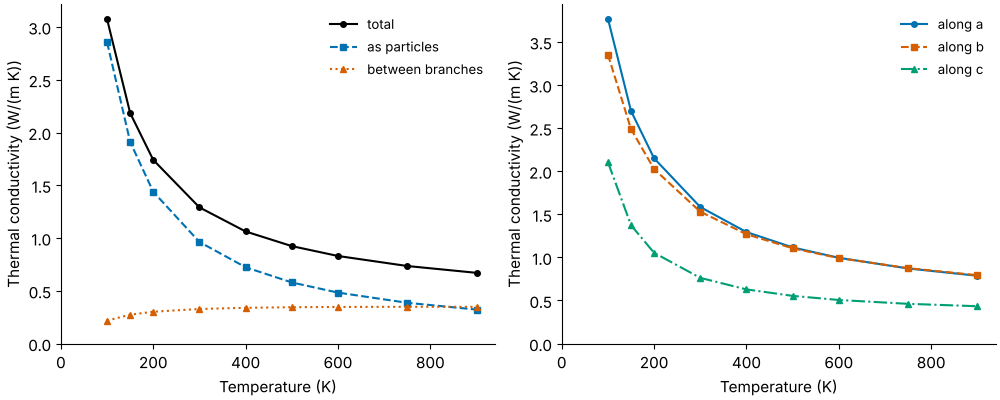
The lattice's thermal conductivity of S16, from the first run (on a mesh, with Lorentzian lines), as the mean over directions with its two parts (left), and in total along the conventional cell's axes (right).

#### Which phonons carry it

| Frequency (THz) | Particle conductivity at 300 K (mW/(m K)) |
| --- | --- |
| 0.00 to 0.38 | 45.2 |
| 0.38 to 0.76 | 164.7 |
| 0.76 to 1.14 | 150.7 |
| 1.14 to 1.52 | 114.1 |
| 1.52 to 1.90 | 97.4 |
| 1.90 to 2.28 | 79.1 |
| 2.28 to 2.66 | 44.6 |
| 2.66 to 3.04 | 29.1 |
| 3.04 to 3.42 | 33.2 |
| 3.42 to 3.81 | 27.4 |
| 3.81 to 4.19 | 42.6 |
| 4.19 to 4.57 | 27.3 |
| 4.57 to 4.95 | 23.6 |
| 4.95 to 5.33 | 21.9 |
| 5.33 to 5.71 | 21.4 |
| 5.71 to 6.09 | 15.8 |
| 6.09 to 6.47 | 10.2 |
| 6.47 to 6.85 | 6.8 |
| 6.85 to 7.23 | 5.4 |
| 7.23 to 7.61 | 2.4 |

| Mean free path up to (nm) | Share of the particle conductivity |
| --- | --- |
| 0.48 | 0.8% |
| 0.96 | 4.6% |
| 1.9 | 17.3% |
| 3.9 | 35.2% |
| 7.7 | 51.6% |
| 15 | 64.2% |
| 31 | 73.5% |
| 62 | 82.2% |
| 124 | 82.2% |
| 247 | 89.7% |

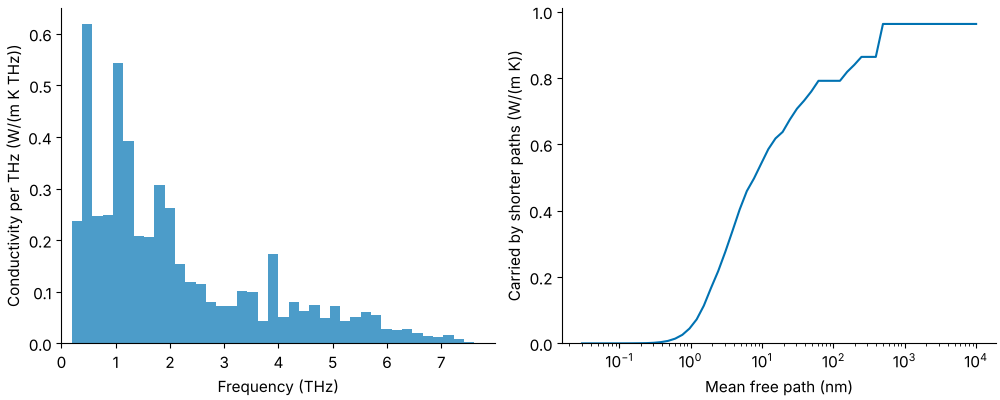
Which phonons of S16 carry the particle part of the conductivity at 300 K, by frequency (left) and accumulated over mean free path (right). Half of it comes from under 1.5 THz, and half from paths shorter than 6.6 nm.

Walls a distance L apart add a rate of about v/L to each mode. This is the mean conductivity with them, taking the terms between branches as unchanged, beside that of an isotopically pure crystal.

| T (K) | Large crystal | L = 10 nm | L = 30 nm | L = 100 nm | L = 1,000 nm | No isotopes |
| --- | --- | --- | --- | --- | --- | --- |
| 100 | 3.07 | 1.05 | 1.53 | 2.03 | 2.70 | 3.09 |
| 300 | 1.29 | 0.822 | 0.971 | 1.10 | 1.24 | 1.29 |
| 600 | 0.830 | 0.647 | 0.710 | 0.762 | 0.817 | 0.831 |

#### Convergence

At 300 K, as means over directions in W/(m K):

| Run | Wave vectors | Range of the constants (Å) | As particles | Between branches | Total |
| --- | --- | --- | --- | --- | --- |
| Main | 192 | 5.90 | 0.963 | 0.328 | 1.291 |
| Coarser mesh | 56 | 5.90 | 0.812 | 0.310 | 1.122 |
| Coarser mesh and shorter range | 56 | 4.83 | 0.945 | 0.305 | 1.250 |

The bar below also uses the test against r²SCAN+rVV10 that was made for the thermal expansion, in which the potential's harmonic forces were 1.02 times DFT's, and its anharmonic ones 0.94 times.

The runs' differences give an error bar on the mean at 300 K. Where the finer mesh gives more, what a mesh misses is taken to go as its spacing. The particle part goes as the harmonic constants to the power 3.5, over the square of the cubic ones, and the coherence roughly as the root of the harmonic ones. Scaling each set to match DFT's forces gives the last two rows.

| Source | Arithmetic | Change (W/(m K)) |
| --- | --- | --- |
| Mesh, carried on to an endless one | (1.291 − 1.122)/(∛(192/56) − 1) | 0.333 |
| Range of the constants | 1.250 − 1.122 | 0.128 |
| The potential against DFT, in the particle part | 0.963 × (0.94²/1.02^3.5 − 1) | −0.169 |
| The potential against DFT, in the coherence | 0.328 × (1/√1.02 − 1) | −0.003 |

The root of the sum of their squares is 0.395 W/(m K).

A finite mesh misses the longest sound waves, and relaxation times treat collisions that keep the crystal momentum as if they resisted the flow. Both tend to make the value too low, and leaving out four-phonon scattering and defects makes it too high.

### The polymorph's values

At 300 K the mean is 1.3 ± 0.4 W/(m K). That bar is the mean's alone, and covers the mesh and the range of the third-order constants, and the potential's difference from DFT. It doesn't cover the harmonic supercell's size, four-phonon scattering, the shift of frequencies with temperature or defects, which may matter more.

At 300 K S16 conducts 1.58, 1.53 and 0.762 W/(m K) along its conventional axes a, b and c. Half of its particle part comes from mean free paths under 6.6 nm, and grains of 30 nm would bring the mean down to 0.971 W/(m K).

Along the cell's longest repeat S16 conducts 0.757 W/(m K) at 300 K on the main mesh, and 0.172 on the coarser one. The main mesh is fine along that line and coarse across it, which can overstate the sound waves that run that way. So that value and the anisotropy aren't converged. In S16 a coarser mesh changes the value at 300 K by −13%, so it isn't converged to better than that. This is the lattice's part alone. If it is a metal, as in the DFT that relaxed it, the electrons carry heat too and scatter the phonons, and both are left out. The values are for a perfect crystal, and assume that the phase survives at each temperature.

## Inelastic neutron scattering of polymorph S16

The phonons here are calculated in the learned interatomic potential that was used for the structure search.

A neutron that creates a phonon loses that phonon's energy, so the scattering at each momentum transfer Q maps the spectrum. For one mode of angular frequency ω and eigenvector e, the strength is |Σ b·exp(−Q·U·Q/2)·(Q·e)/√m|²·(n + 1)·ħ/(2ω). Σ runs over the primitive cell's N atoms, b is the natural element's coherent scattering length in pymatgen's table, U the atom's mean square displacement, m its mass and n the mode's occupation. The dynamical matrix is taken at Q with the atoms' positions in its phases, so e already holds the phase factor through which the atoms interfere. S(Q, E) is the sum of the strengths in an energy bin, averaged over the directions of Q, and divided by N and by the bin's width. Modes under 0.1 THz are left out.

### Polymorph S16

The phonons are the learned potential's, from a supercell of 2088 atoms. In each of 40 shells of Q, 0.25 1/Å thick, 100 vectors were drawn at random. The table gives S(Q, E) in thousandths of fm² per meV and atom, averaged over ranges of Q in 1/Å. Empty rows are skipped. Below the optical modes the scattering comes from few of the vectors, and is the least sure. Warming fills the low modes, but its thermal factor also weakens every one-phonon line, so the warm spectrum can lie under the cold one at high energies.

| Energy (meV) | 20 K, Q 0 to 2 | 20 K, Q 2 to 4 | 20 K, Q 4 to 6 | 20 K, Q 6 to 8 | 20 K, Q 8 to 10 | 300 K, Q 2 to 10 |
| --- | --- | --- | --- | --- | --- | --- |
| 0.0 to 0.8 | 0.0 | 1.8 | 6.5 | 8.7 | 4.3 | 53.8 |
| 0.8 to 1.6 | 0.1 | 13.3 | 6.5 | 101.5 | 44.0 | 363.6 |
| 1.6 to 2.5 | 0.2 | 7.0 | 16.0 | 58.0 | 67.9 | 250.2 |
| 2.5 to 3.3 | 0.3 | 22.4 | 32.3 | 43.6 | 96.1 | 276.7 |
| 3.3 to 4.1 | 0.6 | 17.2 | 46.6 | 67.8 | 113.9 | 288.4 |
| 4.1 to 4.9 | 0.9 | 19.0 | 59.1 | 90.3 | 141.3 | 302.4 |
| 4.9 to 5.7 | 3.3 | 39.3 | 111.8 | 194.1 | 339.6 | 543.5 |
| 5.7 to 6.5 | 4.0 | 48.9 | 139.3 | 244.2 | 378.4 | 606.8 |
| 6.5 to 7.4 | 3.6 | 49.5 | 130.0 | 236.9 | 388.6 | 547.9 |
| 7.4 to 8.2 | 3.5 | 43.4 | 119.3 | 206.9 | 351.8 | 447.3 |
| 8.2 to 9.0 | 4.1 | 49.0 | 131.7 | 254.7 | 376.6 | 473.1 |
| 9.0 to 9.8 | 2.3 | 38.9 | 104.9 | 203.8 | 309.9 | 383.7 |
| 9.8 to 10.6 | 2.0 | 34.0 | 88.8 | 174.9 | 265.3 | 311.5 |
| 10.6 to 11.5 | 2.6 | 39.9 | 107.7 | 213.7 | 322.8 | 359.3 |
| 11.5 to 12.3 | 3.5 | 40.8 | 118.0 | 209.2 | 330.1 | 344.4 |
| 12.3 to 13.1 | 2.7 | 30.0 | 80.9 | 156.0 | 221.1 | 233.6 |
| 13.1 to 13.9 | 2.7 | 28.2 | 81.8 | 143.3 | 227.0 | 221.5 |
| 13.9 to 14.7 | 3.1 | 27.3 | 73.7 | 128.2 | 211.8 | 191.2 |
| 14.7 to 15.5 | 3.1 | 25.9 | 64.4 | 128.9 | 195.2 | 171.4 |
| 15.5 to 16.4 | 1.5 | 17.0 | 40.4 | 79.4 | 132.9 | 112.6 |
| 16.4 to 17.2 | 2.8 | 24.4 | 62.4 | 115.5 | 194.5 | 154.6 |
| 17.2 to 18.0 | 2.0 | 19.7 | 50.2 | 98.5 | 153.0 | 128.7 |
| 18.0 to 18.8 | 2.4 | 19.9 | 54.6 | 106.3 | 166.4 | 132.6 |
| 18.8 to 19.6 | 2.2 | 19.7 | 50.1 | 104.2 | 156.7 | 125.7 |
| 19.6 to 20.5 | 3.0 | 24.5 | 64.7 | 136.6 | 202.8 | 158.1 |
| 20.5 to 21.3 | 3.5 | 25.5 | 69.0 | 134.5 | 209.6 | 157.5 |
| 21.3 to 22.1 | 3.9 | 24.9 | 64.9 | 125.5 | 190.4 | 143.2 |
| 22.1 to 22.9 | 3.5 | 20.8 | 55.1 | 107.7 | 164.9 | 121.7 |
| 22.9 to 23.7 | 3.5 | 18.4 | 46.6 | 93.9 | 148.2 | 105.2 |
| 23.7 to 24.5 | 2.9 | 14.2 | 36.7 | 72.3 | 118.1 | 80.9 |
| 24.5 to 25.4 | 2.7 | 12.3 | 32.0 | 59.9 | 98.2 | 66.9 |
| 25.4 to 26.2 | 2.7 | 10.3 | 26.0 | 50.4 | 80.0 | 54.2 |
| 26.2 to 27.0 | 3.2 | 11.8 | 31.8 | 59.7 | 97.3 | 64.0 |
| 27.0 to 27.8 | 4.3 | 15.3 | 41.2 | 73.1 | 120.2 | 79.0 |
| 27.8 to 28.6 | 4.0 | 14.7 | 42.0 | 72.4 | 123.7 | 78.6 |
| 28.6 to 29.5 | 4.1 | 14.7 | 39.6 | 66.4 | 111.7 | 71.3 |
| 29.5 to 30.3 | 2.3 | 7.9 | 20.6 | 37.2 | 65.1 | 39.6 |
| 30.3 to 31.1 | 1.8 | 6.0 | 16.0 | 30.9 | 50.3 | 31.1 |
| 31.1 to 31.9 | 0.5 | 2.2 | 5.4 | 10.4 | 16.4 | 10.3 |

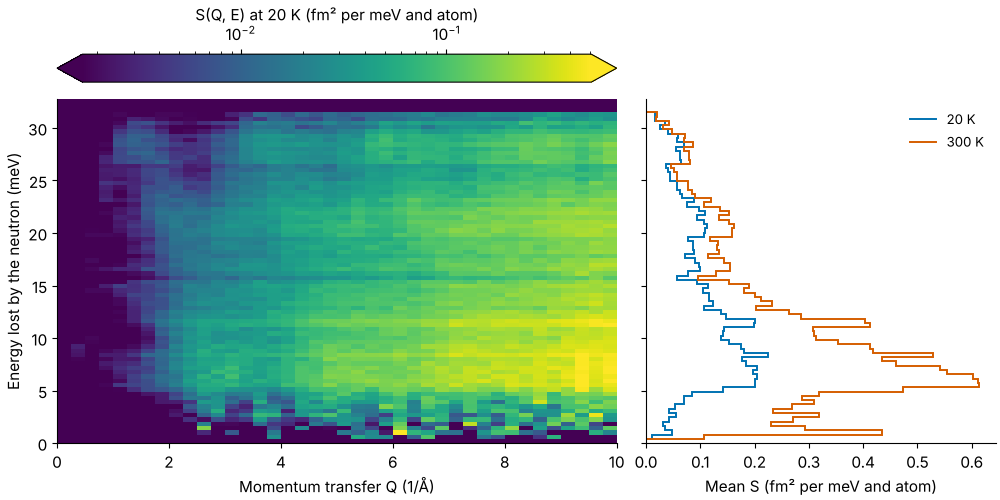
The coherent one-phonon scattering by a powder of S16 at 20 K (left, on a logarithmic scale), and its mean over Q from 2 to 10 1/Å at two temperatures (right). The speckle comes from sampling 100 vectors in each shell of Q.

These are the peaks of the mean spectrum at 20 K. A peak is a bin, 0.41 meV wide, that stands over three combined standard errors above the dip between it and any higher one. The search starts after the first bin that lies wholly above 0.1 THz, and at most the ten highest are listed.

| Energy (meV) | THz | S (fm² per meV and atom) | Standard error of S over ten batches of directions |
| --- | --- | --- | --- |
| 7.2 | 1.73 | 0.2051 | ±0.0060 |
| 8.4 | 2.03 | 0.2252 | ±0.0050 |
| 11.7 | 2.82 | 0.2012 | ±0.0049 |
| 13.3 | 3.21 | 0.1239 | ±0.0024 |
| 14.9 | 3.61 | 0.1142 | ±0.0018 |
| 16.6 | 4.01 | 0.1002 | ±0.0023 |
| 18.2 | 4.40 | 0.0876 | ±0.0018 |
| 20.7 | 4.99 | 0.1122 | ±0.0031 |
| 21.9 | 5.29 | 0.1084 | ±0.0020 |
| 23.1 | 5.59 | 0.0874 | ±0.0015 |

### Limits

The bars cover the sampling alone. Incoherent scattering, absorption, scattering by several phonons and the modes' widths are left out, as is which Q and E an instrument can reach.

## Powder patterns and thermal motion of polymorph S16

DFT here is VASP in r²SCAN+rVV10.

The phonons here are calculated in the learned interatomic potential that was used for the structure search.

A powder pattern is how a laboratory would recognise the phase. The lines' places follow from the cell by Bragg's law, λ = 2d sin θ, and their strengths from the structure factor F = Σ f·exp(−2π² g·U·g)·exp(2πi g·r), summed over the atoms. Here g is the reciprocal vector of length 1/d, r an atom's place, U its tensor of mean square displacements, and f its scattering strength. For X-rays f starts at the atomic number and falls with sin θ/λ, and for neutrons it's a fixed length, which doesn't grow with the atomic number. Both come from standard tables for neutral, natural atoms. The wavelength is set to λ = 1.5406 Å (copper Kα₁) throughout.

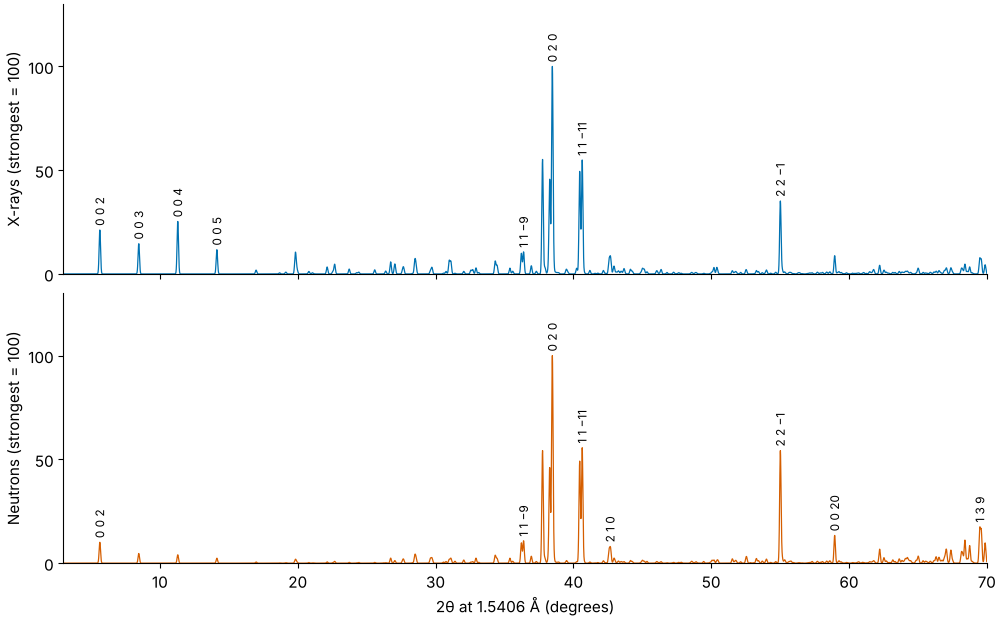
The calculated powder pattern of S16, for X-rays (top) and neutrons (bottom). Lines are given a full width of 0.12°, and some strong peaks are labelled, in the conventional cell of S16, by the reflection that adds the most at their top.

### Polymorph S16

DFT's static cell, in Pm, has a = 4.752, b = 4.653 and c = 31.331 Å, with α = 90.0°, β = 94.0° and γ = 90.0°. The thermal strain comes from the learned potential's phonons in twelve strained cells. To first order it is the elastic compliance times Σ E·γ/V, where E is a mode's energy with its zero-point part, γ its Grüneisen tensor and V the volume. At 300 K that gives 0.18%, 0.45% and 0.16% along a, b and c. The cell then has a = 4.761, b = 4.674 and c = 31.382 Å, with α = 90.0°, β = 94.0° and γ = 90.0°, which is 0.8% larger in volume. The fractional coordinates are left as DFT's.

#### Thermal motion

An atom of mass m has U = Σ E·e·e*/(m·ω²), averaged over the mesh's wave vectors and summed over the branches, where E is a mode's energy with its zero-point part and e the atom's part of its eigenvector. These come from the learned potential's harmonic phonons, on a mesh of 14×14×2. A finite mesh misses a little of the longest waves' motion. At 300 K the distinct sites have the following, in Å², with B = 8π²U for the mean.

| Element and Wyckoff letter | x | y | z | Least U | Middle | Greatest | Mean U | B |
| --- | --- | --- | --- | --- | --- | --- | --- | --- |
| Sr a | 0.7475 | 0.0000 | 0.4769 | 0.0085 | 0.0093 | 0.0096 | 0.0091 | 0.72 |
| Sr b | 0.6679 | 0.5000 | 0.3079 | 0.0073 | 0.0124 | 0.0129 | 0.0109 | 0.86 |
| Sr b | 0.2478 | 0.5000 | 0.4767 | 0.0084 | 0.0095 | 0.0096 | 0.0091 | 0.72 |
| Sr a | 0.1994 | 0.0000 | 0.3776 | 0.0073 | 0.0202 | 0.0205 | 0.0160 | 1.26 |
| Nb b | 0.0582 | 0.5000 | 0.0376 | 0.0041 | 0.0053 | 0.0058 | 0.0051 | 0.40 |
| Nb a | 0.0588 | 0.0000 | 0.0876 | 0.0038 | 0.0038 | 0.0041 | 0.0039 | 0.31 |
| Nb b | 0.0885 | 0.5000 | 0.1378 | 0.0041 | 0.0041 | 0.0041 | 0.0041 | 0.33 |
| Nb a | 0.1149 | 0.0000 | 0.1942 | 0.0046 | 0.0048 | 0.0054 | 0.0050 | 0.39 |
| Nb b | 0.9659 | 0.5000 | 0.7524 | 0.0037 | 0.0045 | 0.0049 | 0.0044 | 0.35 |
| Nb b | 0.0347 | 0.5000 | 0.9419 | 0.0049 | 0.0057 | 0.0059 | 0.0055 | 0.43 |
| Nb a | 0.8006 | 0.0000 | 0.5934 | 0.0052 | 0.0053 | 0.0054 | 0.0053 | 0.42 |
| Nb a | 0.8405 | 0.0000 | 0.6967 | 0.0036 | 0.0040 | 0.0045 | 0.0040 | 0.32 |
| Nb a | 0.9402 | 0.0000 | 0.8877 | 0.0040 | 0.0041 | 0.0043 | 0.0041 | 0.33 |
| Nb b | 0.8244 | 0.5000 | 0.6502 | 0.0040 | 0.0040 | 0.0045 | 0.0042 | 0.33 |
| Nb a | 0.5138 | 0.0000 | 0.0350 | 0.0045 | 0.0055 | 0.0063 | 0.0054 | 0.43 |
| Nb b | 0.5666 | 0.5000 | 0.0879 | 0.0038 | 0.0040 | 0.0043 | 0.0040 | 0.32 |
| Nb a | 0.5877 | 0.0000 | 0.1379 | 0.0041 | 0.0041 | 0.0041 | 0.0041 | 0.32 |
| Nb b | 0.6136 | 0.5000 | 0.1909 | 0.0051 | 0.0053 | 0.0053 | 0.0052 | 0.41 |
| Nb a | 0.3612 | 0.0000 | 0.8332 | 0.0037 | 0.0044 | 0.0046 | 0.0042 | 0.33 |
| Nb a | 0.4819 | 0.0000 | 0.9342 | 0.0044 | 0.0054 | 0.0061 | 0.0053 | 0.42 |
| Nb b | 0.3020 | 0.5000 | 0.5932 | 0.0052 | 0.0053 | 0.0054 | 0.0053 | 0.42 |
| Nb b | 0.3748 | 0.5000 | 0.6959 | 0.0039 | 0.0039 | 0.0044 | 0.0041 | 0.32 |
| Nb b | 0.4912 | 0.5000 | 0.8870 | 0.0037 | 0.0040 | 0.0043 | 0.0040 | 0.32 |
| Nb a | 0.3190 | 0.0000 | 0.6432 | 0.0038 | 0.0038 | 0.0039 | 0.0038 | 0.30 |
| Pt a | 0.1571 | 0.0000 | 0.2845 | 0.0052 | 0.0086 | 0.0093 | 0.0077 | 0.61 |
| Pt b | 0.1332 | 0.5000 | 0.2349 | 0.0057 | 0.0066 | 0.0119 | 0.0081 | 0.64 |
| Pt b | 0.7167 | 0.5000 | 0.4093 | 0.0086 | 0.0162 | 0.0169 | 0.0139 | 1.10 |
| Pt a | 0.9644 | 0.0000 | 0.9869 | 0.0047 | 0.0057 | 0.0110 | 0.0071 | 0.56 |
| Pt b | 0.9892 | 0.5000 | 0.8433 | 0.0037 | 0.0047 | 0.0056 | 0.0047 | 0.37 |
| Pt b | 0.7822 | 0.5000 | 0.5513 | 0.0055 | 0.0087 | 0.0100 | 0.0081 | 0.64 |
| Pt a | 0.8424 | 0.0000 | 0.7934 | 0.0036 | 0.0046 | 0.0053 | 0.0045 | 0.36 |
| Pt a | 0.6335 | 0.0000 | 0.2351 | 0.0057 | 0.0074 | 0.0098 | 0.0076 | 0.60 |
| Pt b | 0.5717 | 0.5000 | 0.9869 | 0.0048 | 0.0057 | 0.0139 | 0.0082 | 0.64 |
| Pt b | 0.4857 | 0.5000 | 0.7915 | 0.0037 | 0.0045 | 0.0052 | 0.0044 | 0.35 |
| Pt a | 0.2783 | 0.0000 | 0.5444 | 0.0056 | 0.0093 | 0.0109 | 0.0086 | 0.68 |
| Pt a | 0.3358 | 0.0000 | 0.7425 | 0.0036 | 0.0048 | 0.0056 | 0.0047 | 0.37 |

| T (K) | Mean U of Sr | Mean U of Nb | Mean U of Pt |
| --- | --- | --- | --- |
| 0 | 0.0020 | 0.0012 | 0.0011 |
| 100 | 0.0042 | 0.0019 | 0.0026 |
| 200 | 0.0076 | 0.0032 | 0.0049 |
| 300 | 0.0113 | 0.0046 | 0.0073 |
| 400 | 0.0150 | 0.0060 | 0.0097 |
| 600 | 0.0223 | 0.0089 | 0.0145 |
| 900 | 0.0334 | 0.0133 | 0.0217 |

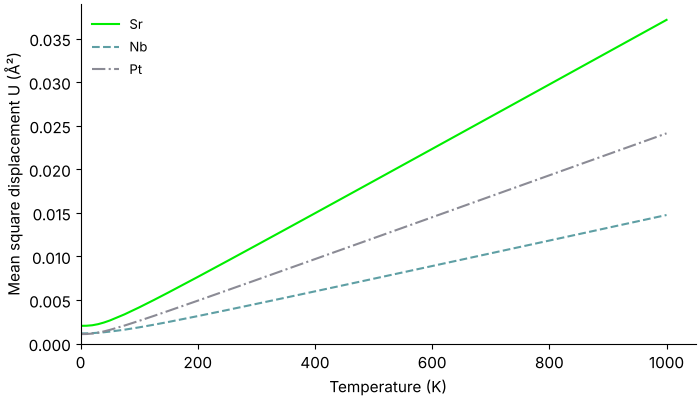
The harmonic mean square displacement along one direction in S16, averaged over directions and over each element's atoms. What remains at 0 K is zero-point motion.

#### The strongest X-ray line, worked through

For 0 2 0, d = 2.3372 Å, so 2θ = 38.49° and sin θ/λ = 0.2139 per Å. Each element's sum is over its atoms in the calculated cell of 36, and holds their phases and thermal factors.

| Element | f (electrons) | Sum, real part | Imaginary part |
| --- | --- | --- | --- |
| Sr | 29.40 | 3.822 | 0.000 |
| Nb | 31.60 | 19.665 | 0.000 |
| Pt | 65.15 | 11.635 | 0.000 |

Adding f times each sum gives |F| = 1491.8 electrons. The line's strength is |F|² times the number of equivalent reflections, 2, times the Lorentz and polarisation factor (1 + cos²2θ)/(sin²θ·cos θ) = 15.7. Neutrons have the same form without the factor 1 + cos²2θ.

#### Lines

From 2θ = 3.1° to 70°, 153 distinct reflections reach 1% of the strongest for X-rays or for neutrons. These are the 150 strongest. Reflections that overlap are listed apart.

| h k l | d (Å) | 2θ (°) | Equivalents | X-ray F (electrons) | X-ray strength (strongest = 100) | Neutron F (fm) | Neutron strength (strongest = 100) |
| --- | --- | --- | --- | --- | --- | --- | --- |
| 0 0 2 | 15.6528 | 5.64 | 2 | 118.8 | 33.2 | 17.1 | 16.1 |
| 0 0 3 | 10.4352 | 8.47 | 2 | 148.3 | 22.9 | 17.4 | 7.4 |
| 0 0 4 | 7.8264 | 11.30 | 2 | 261.2 | 39.7 | 21.6 | 6.4 |
| 0 0 5 | 6.2611 | 14.13 | 2 | 222.8 | 18.3 | 20.7 | 3.8 |
| 0 0 6 | 5.2176 | 16.98 | 2 | 106.6 | 2.9 | 12.1 | 0.9 |
| 1 0 −2 | 4.6352 | 19.13 | 2 | 79.7 | 1.3 | 8.1 | 0.3 |
| 0 1 2 | 4.4789 | 19.81 | 4 | 107.1 | 4.2 | 9.9 | 0.9 |
| 0 0 7 | 4.4722 | 19.84 | 2 | 241.8 | 10.8 | 19.4 | 1.7 |
| 1 0 2 | 4.4591 | 19.90 | 2 | 150.7 | 4.2 | 15.5 | 1.1 |
| 1 0 −3 | 4.4408 | 19.98 | 2 | 100.6 | 1.8 | 7.8 | 0.3 |
| 0 1 3 | 4.2659 | 20.81 | 4 | 75.6 | 1.9 | 7.6 | 0.5 |
| 0 1 4 | 4.0130 | 22.13 | 4 | 133.7 | 5.3 | 11.5 | 1.0 |
| 1 0 4 | 3.9402 | 22.55 | 2 | 115.5 | 1.9 | 9.5 | 0.3 |
| 1 0 −5 | 3.9176 | 22.68 | 2 | 226.7 | 7.2 | 19.8 | 1.4 |
| 0 1 5 | 3.7456 | 23.74 | 4 | 120.3 | 3.7 | 9.6 | 0.6 |
| 1 0 −6 | 3.6407 | 24.43 | 2 | 107.8 | 1.4 | 13.8 | 0.6 |
| 0 0 9 | 3.4784 | 25.59 | 2 | 160.5 | 2.8 | 13.7 | 0.5 |
| 1 0 −7 | 3.3754 | 26.38 | 2 | 146.9 | 2.2 | 11.5 | 0.3 |
| 1 1 0 | 3.3314 | 26.74 | 4 | 155.9 | 4.8 | 19.5 | 1.9 |
| 1 1 −1 | 3.3299 | 26.75 | 4 | 149.4 | 4.4 | 19.5 | 2.0 |
| 1 1 1 | 3.2958 | 27.03 | 4 | 156.0 | 4.7 | 16.2 | 1.3 |
| 1 1 −2 | 3.2913 | 27.07 | 4 | 132.2 | 3.4 | 12.6 | 0.8 |
| 1 1 2 | 3.2265 | 27.62 | 4 | 109.8 | 2.2 | 18.1 | 1.6 |
| 1 1 −3 | 3.2195 | 27.69 | 4 | 146.9 | 4.0 | 21.3 | 2.2 |
| 1 1 3 | 3.1296 | 28.50 | 4 | 202.5 | 7.1 | 28.5 | 3.7 |
| 1 0 −8 | 3.1290 | 28.50 | 2 | 153.2 | 2.0 | 23.4 | 1.2 |
| 1 1 −4 | 3.1207 | 28.58 | 4 | 187.6 | 6.0 | 28.7 | 3.7 |
| 1 1 4 | 3.0126 | 29.63 | 4 | 121.2 | 2.3 | 28.5 | 3.4 |
| 1 1 −5 | 3.0025 | 29.73 | 4 | 143.1 | 3.2 | 25.7 | 2.8 |
| 0 1 8 | 3.0005 | 29.75 | 4 | 103.8 | 1.7 | 16.7 | 1.2 |
| 1 0 −9 | 2.9044 | 30.76 | 2 | 160.2 | 1.9 | 25.0 | 1.2 |
| 1 1 5 | 2.8831 | 30.99 | 4 | 260.8 | 9.8 | 26.6 | 2.8 |
| 1 1 −6 | 2.8723 | 31.11 | 4 | 252.7 | 9.1 | 31.0 | 3.7 |
| 0 0 11 | 2.8460 | 31.41 | 2 | 85.3 | 0.5 | 27.9 | 1.5 |
| 0 1 9 | 2.7905 | 32.05 | 4 | 120.7 | 2.0 | 25.6 | 2.4 |
| 1 1 6 | 2.7476 | 32.56 | 4 | 147.4 | 2.8 | 15.2 | 0.8 |
| 1 1 −7 | 2.7365 | 32.70 | 4 | 159.1 | 3.2 | 18.1 | 1.2 |
| 1 0 9 | 2.7174 | 32.93 | 2 | 269.0 | 4.6 | 47.1 | 3.8 |
| 1 0 −10 | 2.7017 | 33.13 | 2 | 131.3 | 1.1 | 19.9 | 0.7 |
| 1 1 7 | 2.6112 | 34.32 | 4 | 212.9 | 5.2 | 31.4 | 3.2 |
| 0 0 12 | 2.6088 | 34.35 | 2 | 290.3 | 4.9 | 44.6 | 3.2 |
| 1 1 −8 | 2.6002 | 34.46 | 4 | 232.2 | 6.2 | 33.1 | 3.5 |
| 1 0 10 | 2.5339 | 35.40 | 2 | 285.1 | 4.4 | 50.2 | 3.8 |
| 1 0 −11 | 2.5199 | 35.60 | 2 | 195.6 | 2.0 | 31.1 | 1.4 |
| 1 1 8 | 2.4776 | 36.23 | 4 | 388.5 | 15.5 | 73.1 | 15.5 |
| 1 1 −9 | 2.4669 | 36.39 | 4 | 403.9 | 16.6 | 77.1 | 17.1 |
| 0 1 11 | 2.4308 | 36.95 | 4 | 250.7 | 6.2 | 43.5 | 5.3 |
| 0 0 13 | 2.4081 | 37.31 | 2 | 204.1 | 2.0 | 30.1 | 1.2 |
| 2 0 −1 | 2.3803 | 37.76 | 2 | 1358.4 | 86.5 | 253.6 | 86.6 |
| 1 0 11 | 2.3695 | 37.94 | 2 | 304.8 | 4.3 | 50.9 | 3.5 |
| 1 0 −12 | 2.3569 | 38.15 | 2 | 194.6 | 1.7 | 31.8 | 1.3 |
| 1 1 9 | 2.3493 | 38.28 | 4 | 881.4 | 70.7 | 166.2 | 72.6 |
| 1 1 −10 | 2.3391 | 38.45 | 4 | 848.4 | 64.8 | 161.6 | 68.0 |
| 0 2 0 | 2.3372 | 38.49 | 2 | 1491.8 | 100.0 | 277.2 | 100.0 |
| 0 2 1 | 2.3307 | 38.60 | 4 | 172.1 | 2.6 | 32.4 | 2.7 |
| 2 0 2 | 2.3238 | 38.72 | 2 | 154.6 | 1.1 | 21.7 | 0.6 |
| 2 0 3 | 2.2813 | 39.47 | 2 | 165.1 | 1.2 | 14.7 | 0.3 |
| 0 2 3 | 2.2807 | 39.48 | 4 | 124.8 | 1.3 | 17.5 | 0.8 |
| 0 1 12 | 2.2780 | 39.53 | 4 | 134.4 | 1.5 | 22.0 | 1.2 |
| 0 2 4 | 2.2394 | 40.24 | 4 | 225.3 | 4.1 | 20.7 | 1.0 |
| 1 1 10 | 2.2276 | 40.46 | 4 | 977.5 | 76.9 | 181.2 | 78.1 |
| 1 1 −11 | 2.2181 | 40.64 | 4 | 1035.3 | 85.4 | 193.7 | 88.5 |
| 1 0 −13 | 2.2108 | 40.78 | 2 | 183.0 | 1.3 | 32.7 | 1.3 |
| 0 2 5 | 2.1896 | 41.20 | 4 | 185.3 | 2.7 | 19.5 | 0.9 |
| 0 1 13 | 2.1407 | 42.18 | 4 | 188.7 | 2.6 | 28.7 | 1.8 |
| 2 1 −1 | 2.1211 | 42.59 | 4 | 366.4 | 9.6 | 64.9 | 9.1 |
| 2 1 0 | 2.1171 | 42.67 | 4 | 274.0 | 5.4 | 48.7 | 5.1 |
| 2 1 −2 | 2.1155 | 42.71 | 4 | 322.1 | 7.4 | 55.6 | 6.7 |
| 2 0 6 | 2.1066 | 42.90 | 2 | 198.7 | 1.4 | 17.6 | 0.3 |
| 1 1 −12 | 2.1045 | 42.94 | 4 | 156.2 | 1.7 | 24.8 | 1.3 |
| 2 1 1 | 2.1035 | 42.96 | 4 | 221.7 | 3.5 | 32.4 | 2.2 |
| 2 0 −8 | 2.0959 | 43.13 | 2 | 180.3 | 1.1 | 14.8 | 0.2 |
| 1 0 13 | 2.0898 | 43.26 | 2 | 242.9 | 2.0 | 36.0 | 1.4 |
| 2 1 2 | 2.0809 | 43.45 | 4 | 146.3 | 1.5 | 21.0 | 0.9 |
| 0 2 7 | 2.0714 | 43.66 | 4 | 203.5 | 2.8 | 18.1 | 0.7 |
| 1 2 2 | 2.0700 | 43.69 | 4 | 127.3 | 1.1 | 14.9 | 0.5 |
| 2 1 3 | 2.0501 | 44.14 | 4 | 228.5 | 3.5 | 31.5 | 2.0 |
| 2 1 −5 | 2.0444 | 44.27 | 4 | 166.6 | 1.8 | 23.7 | 1.1 |
| 2 1 4 | 2.0123 | 45.01 | 4 | 242.0 | 3.7 | 32.3 | 2.1 |
| 1 2 −5 | 2.0071 | 45.14 | 4 | 194.8 | 2.4 | 19.3 | 0.7 |
| 1 1 −13 | 1.9986 | 45.34 | 4 | 161.7 | 1.6 | 26.4 | 1.4 |
| 2 1 5 | 1.9688 | 46.07 | 4 | 141.7 | 1.2 | 16.9 | 0.5 |
| 0 0 16 | 1.9566 | 46.37 | 2 | 327.5 | 3.2 | 33.7 | 1.1 |
| 0 2 9 | 1.9399 | 46.79 | 4 | 138.4 | 1.1 | 13.4 | 0.3 |
| 0 0 17 | 1.8415 | 49.45 | 2 | 143.4 | 0.5 | 38.8 | 1.3 |
| 2 0 −12 | 1.8204 | 50.07 | 2 | 149.3 | 0.6 | 40.3 | 1.3 |
| 1 1 14 | 1.8160 | 50.20 | 4 | 299.6 | 4.4 | 32.1 | 1.7 |
| 1 1 −15 | 1.8089 | 50.41 | 4 | 309.2 | 4.7 | 30.0 | 1.5 |
| 0 2 11 | 1.8062 | 50.49 | 4 | 68.9 | 0.2 | 27.1 | 1.2 |
| 1 2 9 | 1.7719 | 51.54 | 4 | 229.0 | 2.4 | 45.8 | 3.3 |
| 2 0 11 | 1.7638 | 51.79 | 2 | 266.8 | 1.6 | 50.2 | 2.0 |
| 2 0 −13 | 1.7530 | 52.13 | 2 | 219.5 | 1.1 | 36.0 | 1.0 |
| 0 2 12 | 1.7408 | 52.53 | 4 | 247.7 | 2.7 | 42.7 | 2.8 |
| 0 0 18 | 1.7392 | 52.58 | 2 | 196.9 | 0.9 | 63.6 | 3.1 |
| 1 2 10 | 1.7180 | 53.28 | 4 | 244.5 | 2.6 | 48.9 | 3.6 |
| 1 2 −11 | 1.7136 | 53.43 | 4 | 167.0 | 1.2 | 29.8 | 1.3 |
| 2 1 10 | 1.7052 | 53.71 | 4 | 148.9 | 0.9 | 33.0 | 1.6 |
| 2 1 −12 | 1.6963 | 54.02 | 4 | 249.5 | 2.6 | 43.8 | 2.8 |
| 0 2 13 | 1.6771 | 54.68 | 4 | 175.7 | 1.3 | 28.7 | 1.2 |
| 2 2 −1 | 1.6677 | 55.02 | 4 | 1169.1 | 54.8 | 247.2 | 86.2 |
| 2 2 −2 | 1.6649 | 55.12 | 4 | 121.5 | 0.6 | 27.5 | 1.1 |
| 1 2 11 | 1.6639 | 55.15 | 4 | 262.6 | 2.8 | 49.2 | 3.4 |
| 1 2 −12 | 1.6596 | 55.31 | 4 | 165.1 | 1.1 | 30.2 | 1.3 |
| 1 2 −13 | 1.6061 | 57.32 | 4 | 157.1 | 0.9 | 31.5 | 1.3 |
| 2 1 12 | 1.5961 | 57.71 | 4 | 183.8 | 1.2 | 30.8 | 1.2 |
| 1 1 17 | 1.5793 | 58.39 | 4 | 199.1 | 1.4 | 35.1 | 1.6 |
| 1 1 −18 | 1.5736 | 58.62 | 4 | 196.4 | 1.3 | 34.1 | 1.5 |
| 0 0 20 | 1.5653 | 58.96 | 2 | 856.0 | 12.6 | 181.0 | 20.7 |
| 2 2 6 | 1.5648 | 58.98 | 4 | 173.9 | 1.0 | 16.5 | 0.3 |
| 1 2 13 | 1.5579 | 59.27 | 4 | 214.1 | 1.6 | 35.0 | 1.5 |
| 2 0 15 | 1.5161 | 61.07 | 2 | 255.7 | 1.0 | 24.5 | 0.4 |
| 0 2 16 | 1.5003 | 61.79 | 4 | 289.4 | 2.6 | 31.9 | 1.2 |
| 0 0 21 | 1.4907 | 62.23 | 2 | 632.3 | 6.1 | 133.0 | 10.3 |
| 0 1 20 | 1.4843 | 62.53 | 4 | 249.3 | 1.9 | 54.6 | 3.5 |
| 3 1 3 | 1.4706 | 63.18 | 4 | 148.2 | 0.6 | 39.4 | 1.8 |
| 3 1 −6 | 1.4670 | 63.35 | 4 | 196.6 | 1.1 | 33.1 | 1.2 |
| 2 0 16 | 1.4609 | 63.64 | 2 | 154.8 | 0.3 | 44.2 | 1.1 |
| 1 0 20 | 1.4567 | 63.85 | 2 | 238.6 | 0.8 | 53.2 | 1.6 |
| 1 0 −21 | 1.4515 | 64.10 | 2 | 313.7 | 1.4 | 64.9 | 2.4 |
| 1 1 19 | 1.4490 | 64.23 | 4 | 238.4 | 1.6 | 51.0 | 2.9 |
| 0 2 17 | 1.4465 | 64.35 | 4 | 123.6 | 0.4 | 37.8 | 1.6 |
| 1 1 −20 | 1.4441 | 64.47 | 4 | 200.9 | 1.1 | 40.5 | 1.8 |
| 2 2 −12 | 1.4361 | 64.87 | 4 | 130.6 | 0.5 | 39.2 | 1.7 |
| 1 3 5 | 1.4338 | 64.99 | 4 | 199.7 | 1.1 | 23.3 | 0.6 |
| 3 0 8 | 1.4332 | 65.02 | 2 | 412.6 | 2.4 | 85.1 | 4.0 |
| 3 0 −11 | 1.4263 | 65.38 | 2 | 294.8 | 1.2 | 58.6 | 1.9 |
| 0 0 22 | 1.4230 | 65.55 | 2 | 214.4 | 0.6 | 44.8 | 1.1 |
| 3 1 6 | 1.4165 | 65.89 | 4 | 171.9 | 0.8 | 33.4 | 1.2 |
| 3 1 −9 | 1.4112 | 66.17 | 4 | 233.5 | 1.5 | 41.7 | 1.9 |
| 2 0 17 | 1.4084 | 66.31 | 2 | 183.5 | 0.4 | 64.6 | 2.2 |
| 2 2 11 | 1.4079 | 66.34 | 4 | 235.7 | 1.5 | 48.5 | 2.5 |
| 3 0 9 | 1.4044 | 66.53 | 2 | 430.3 | 2.4 | 90.7 | 4.4 |
| 2 2 −13 | 1.4024 | 66.64 | 4 | 192.4 | 1.0 | 34.2 | 1.2 |
| 2 0 −19 | 1.4002 | 66.75 | 2 | 183.8 | 0.4 | 64.7 | 2.2 |
| 3 0 −12 | 1.3973 | 66.91 | 2 | 397.8 | 2.1 | 81.0 | 3.4 |
| 0 2 18 | 1.3953 | 67.02 | 4 | 172.0 | 0.8 | 62.1 | 4.0 |
| 3 1 7 | 1.3942 | 67.08 | 4 | 350.9 | 3.2 | 80.4 | 6.8 |
| 3 1 −10 | 1.3885 | 67.39 | 4 | 415.7 | 4.4 | 96.8 | 9.8 |
| 1 1 −21 | 1.3862 | 67.52 | 4 | 173.4 | 0.8 | 37.5 | 1.5 |
| 1 3 8 | 1.3748 | 68.15 | 4 | 295.1 | 2.2 | 69.4 | 4.9 |
| 3 0 10 | 1.3747 | 68.16 | 2 | 330.0 | 1.4 | 66.9 | 2.3 |
| 1 3 −9 | 1.3730 | 68.25 | 4 | 305.2 | 2.3 | 73.0 | 5.5 |
| 3 1 8 | 1.3702 | 68.41 | 4 | 545.2 | 7.4 | 131.4 | 17.6 |
| 3 0 −13 | 1.3673 | 68.58 | 2 | 268.2 | 0.9 | 55.0 | 1.5 |
| 0 3 11 | 1.3667 | 68.61 | 4 | 190.5 | 0.9 | 40.8 | 1.7 |
| 3 1 −11 | 1.3642 | 68.76 | 4 | 464.2 | 5.3 | 115.3 | 13.5 |
| 0 1 22 | 1.3613 | 68.92 | 4 | 136.7 | 0.5 | 33.2 | 1.1 |
| 1 3 9 | 1.3517 | 69.48 | 4 | 677.8 | 11.0 | 158.8 | 25.2 |
| 1 3 −10 | 1.3497 | 69.60 | 4 | 652.4 | 10.2 | 154.4 | 23.8 |
| 3 1 9 | 1.3450 | 69.88 | 4 | 536.8 | 6.8 | 124.6 | 15.4 |

### Limits

Texture, absorption, anomalous scattering and diffuse scattering are left out.

DFT did not finish relaxing S16, so its peaks' angles, and their shifts in the learned potential's cell, are for a cell that isn't at DFT's minimum.

## Local structure and the atoms' vibrations of polymorph S16

The phonons here are calculated in the learned interatomic potential that was used for the structure search.

Total scattering and X-ray absorption fine structure see distances between atoms, blurred by vibration. Neighbours tend to move together, so the blur is less than their separate motions would give. For two atoms joined by the unit vector d, the mean square relative displacement is σ² = d·U₁·d + d·U₂·d − 2⟨(d·u₁)(d·u₂)⟩, where U is an atom's own mean square displacement and the last term is summed over all the phonons with their phases.

### Polymorph S16

The phonons are the learned potential's, from a supercell of 2088 atoms and a mesh of 14×14×2 wave vectors. Distances are those of its static structure, with no thermal expansion.

#### Near contacts

Each row is a set of contacts that symmetry makes equal, in the first shell of its two elements. Two elements are listed if their shortest distance is within 1.25 times the larger of their nearest-neighbour distances. A shell ends at the widest gap in their distances that begins within 1.35 times the shortest. σ² is in Å². The last column is the share of the two atoms' separate motion at 300 K that their moving together removes.

| Pair | Length (Å) | In the primitive cell | σ² at 20 K | σ² at 100 K | σ² at 200 K | σ² at 300 K | σ² at 450 K | σ² at 600 K | Correlation |
| --- | --- | --- | --- | --- | --- | --- | --- | --- | --- |
| Sr–Sr | 3.321 | 4 | 0.0027 | 0.0038 | 0.0064 | 0.0092 | 0.0136 | 0.0180 | 48% |
| Sr–Sr | 3.878 | 2 | 0.0035 | 0.0057 | 0.0102 | 0.0149 | 0.0221 | 0.0293 | 30% |
| Sr–Sr | 3.905 | 2 | 0.0035 | 0.0059 | 0.0104 | 0.0153 | 0.0226 | 0.0301 | 28% |
| Sr–Sr | 3.986 | 4 | 0.0039 | 0.0068 | 0.0124 | 0.0182 | 0.0270 | 0.0359 | 34% |
| Sr–Nb | 3.638 | 1 | 0.0027 | 0.0040 | 0.0069 | 0.0099 | 0.0147 | 0.0194 | 21% |
| Sr–Nb | 3.638 | 1 | 0.0029 | 0.0046 | 0.0080 | 0.0116 | 0.0171 | 0.0227 | 22% |
| Sr–Nb | 3.642 | 1 | 0.0029 | 0.0046 | 0.0080 | 0.0117 | 0.0172 | 0.0229 | 22% |
| Sr–Pt | 2.947 | 1 | 0.0021 | 0.0031 | 0.0052 | 0.0075 | 0.0111 | 0.0147 | 40% |
| Sr–Pt | 3.148 | 2 | 0.0029 | 0.0052 | 0.0095 | 0.0139 | 0.0207 | 0.0275 | 37% |
| Sr–Pt | 3.166 | 2 | 0.0025 | 0.0039 | 0.0068 | 0.0100 | 0.0148 | 0.0197 | 39% |
| Sr–Pt | 3.172 | 2 | 0.0029 | 0.0055 | 0.0101 | 0.0149 | 0.0222 | 0.0295 | 34% |
| Sr–Pt | 3.187 | 1 | 0.0025 | 0.0041 | 0.0072 | 0.0105 | 0.0156 | 0.0207 | 40% |
| Sr–Pt | 3.192 | 1 | 0.0025 | 0.0041 | 0.0073 | 0.0107 | 0.0158 | 0.0210 | 39% |
| Sr–Pt | 3.193 | 1 | 0.0027 | 0.0046 | 0.0083 | 0.0121 | 0.0180 | 0.0239 | 24% |
| Sr–Pt | 3.243 | 2 | 0.0026 | 0.0042 | 0.0075 | 0.0109 | 0.0162 | 0.0215 | 39% |
| Sr–Pt | 3.255 | 2 | 0.0026 | 0.0045 | 0.0080 | 0.0117 | 0.0174 | 0.0231 | 30% |
| Sr–Pt | 3.272 | 1 | 0.0027 | 0.0045 | 0.0081 | 0.0119 | 0.0176 | 0.0234 | 38% |
| Sr–Pt | 3.274 | 1 | 0.0027 | 0.0045 | 0.0081 | 0.0119 | 0.0177 | 0.0235 | 38% |
| Sr–Pt | 3.285 | 1 | 0.0027 | 0.0048 | 0.0086 | 0.0126 | 0.0188 | 0.0249 | 28% |
| Sr–Pt | 3.286 | 1 | 0.0027 | 0.0048 | 0.0086 | 0.0126 | 0.0187 | 0.0248 | 27% |
| Sr–Pt | 3.402 | 2 | 0.0032 | 0.0064 | 0.0117 | 0.0173 | 0.0258 | 0.0343 | 18% |
| Sr–Pt | 3.405 | 2 | 0.0032 | 0.0064 | 0.0118 | 0.0174 | 0.0259 | 0.0345 | 18% |
| Sr–Pt | 3.465 | 2 | 0.0048 | 0.0120 | 0.0231 | 0.0344 | 0.0514 | 0.0684 | 2% |
| Sr–Pt | 3.466 | 2 | 0.0048 | 0.0121 | 0.0231 | 0.0344 | 0.0514 | 0.0685 | 2% |
| Nb–Nb | 2.686 | 1 | 0.0017 | 0.0020 | 0.0029 | 0.0039 | 0.0057 | 0.0075 | 51% |
| Nb–Nb | 2.727 | 1 | 0.0017 | 0.0019 | 0.0028 | 0.0038 | 0.0055 | 0.0072 | 50% |
| Nb–Nb | 2.732 | 1 | 0.0016 | 0.0019 | 0.0027 | 0.0037 | 0.0052 | 0.0069 | 53% |
| Nb–Nb | 2.736 | 1 | 0.0019 | 0.0023 | 0.0034 | 0.0048 | 0.0070 | 0.0092 | 48% |
| Nb–Nb | 2.769 | 2 | 0.0018 | 0.0021 | 0.0031 | 0.0043 | 0.0062 | 0.0082 | 48% |
| Nb–Nb | 2.775 | 2 | 0.0019 | 0.0024 | 0.0036 | 0.0051 | 0.0074 | 0.0098 | 49% |
| Nb–Nb | 2.789 | 1 | 0.0018 | 0.0022 | 0.0033 | 0.0046 | 0.0066 | 0.0087 | 44% |
| Nb–Nb | 2.808 | 2 | 0.0018 | 0.0022 | 0.0032 | 0.0045 | 0.0065 | 0.0085 | 45% |
| Nb–Nb | 2.810 | 2 | 0.0018 | 0.0022 | 0.0032 | 0.0045 | 0.0065 | 0.0086 | 45% |
| Nb–Nb | 2.819 | 2 | 0.0020 | 0.0024 | 0.0037 | 0.0053 | 0.0077 | 0.0101 | 42% |
| Nb–Nb | 2.820 | 2 | 0.0019 | 0.0024 | 0.0037 | 0.0053 | 0.0076 | 0.0101 | 44% |
| Nb–Nb | 2.825 | 1 | 0.0018 | 0.0022 | 0.0033 | 0.0046 | 0.0066 | 0.0087 | 43% |
| Nb–Nb | 2.826 | 1 | 0.0019 | 0.0023 | 0.0034 | 0.0048 | 0.0070 | 0.0092 | 43% |
| Nb–Nb | 2.828 | 1 | 0.0018 | 0.0022 | 0.0032 | 0.0045 | 0.0065 | 0.0086 | 43% |
| Nb–Nb | 2.829 | 1 | 0.0020 | 0.0025 | 0.0038 | 0.0054 | 0.0079 | 0.0104 | 41% |
| Nb–Nb | 2.848 | 1 | 0.0019 | 0.0023 | 0.0036 | 0.0050 | 0.0073 | 0.0096 | 42% |
| Nb–Nb | 2.850 | 2 | 0.0020 | 0.0025 | 0.0040 | 0.0056 | 0.0082 | 0.0108 | 44% |
| Nb–Nb | 2.850 | 2 | 0.0018 | 0.0022 | 0.0033 | 0.0046 | 0.0067 | 0.0088 | 41% |
| Nb–Nb | 2.851 | 1 | 0.0019 | 0.0022 | 0.0033 | 0.0046 | 0.0066 | 0.0087 | 43% |
| Nb–Nb | 2.854 | 1 | 0.0019 | 0.0022 | 0.0033 | 0.0047 | 0.0068 | 0.0089 | 43% |
| Nb–Nb | 2.860 | 1 | 0.0020 | 0.0025 | 0.0039 | 0.0055 | 0.0080 | 0.0106 | 41% |
| Nb–Nb | 2.861 | 1 | 0.0019 | 0.0024 | 0.0037 | 0.0051 | 0.0075 | 0.0099 | 44% |
| Nb–Nb | 2.863 | 1 | 0.0018 | 0.0022 | 0.0032 | 0.0045 | 0.0066 | 0.0086 | 39% |
| Nb–Nb | 2.864 | 2 | 0.0020 | 0.0025 | 0.0038 | 0.0054 | 0.0079 | 0.0104 | 42% |
| Nb–Nb | 2.872 | 2 | 0.0020 | 0.0025 | 0.0039 | 0.0055 | 0.0080 | 0.0106 | 44% |
| Nb–Nb | 2.893 | 1 | 0.0020 | 0.0025 | 0.0039 | 0.0056 | 0.0081 | 0.0107 | 41% |
| Nb–Nb | 2.895 | 1 | 0.0020 | 0.0024 | 0.0036 | 0.0050 | 0.0073 | 0.0097 | 41% |
| Nb–Nb | 2.898 | 1 | 0.0020 | 0.0025 | 0.0039 | 0.0056 | 0.0081 | 0.0107 | 41% |
| Nb–Nb | 2.905 | 2 | 0.0020 | 0.0026 | 0.0040 | 0.0057 | 0.0083 | 0.0109 | 40% |
| Nb–Nb | 2.907 | 1 | 0.0021 | 0.0026 | 0.0040 | 0.0057 | 0.0083 | 0.0109 | 39% |
| Nb–Nb | 2.908 | 2 | 0.0019 | 0.0024 | 0.0038 | 0.0053 | 0.0078 | 0.0102 | 41% |
| Nb–Nb | 2.911 | 2 | 0.0019 | 0.0023 | 0.0034 | 0.0048 | 0.0069 | 0.0091 | 43% |
| Nb–Nb | 2.913 | 1 | 0.0020 | 0.0024 | 0.0036 | 0.0051 | 0.0073 | 0.0097 | 39% |
| Nb–Nb | 2.934 | 1 | 0.0021 | 0.0027 | 0.0042 | 0.0060 | 0.0088 | 0.0116 | 36% |
| Nb–Nb | 2.934 | 1 | 0.0020 | 0.0025 | 0.0039 | 0.0055 | 0.0080 | 0.0105 | 40% |
| Nb–Nb | 2.936 | 1 | 0.0021 | 0.0027 | 0.0043 | 0.0061 | 0.0089 | 0.0118 | 35% |
| Nb–Nb | 2.937 | 1 | 0.0020 | 0.0026 | 0.0041 | 0.0057 | 0.0084 | 0.0110 | 40% |
| Nb–Nb | 2.938 | 1 | 0.0020 | 0.0025 | 0.0039 | 0.0055 | 0.0080 | 0.0105 | 40% |
| Nb–Nb | 2.942 | 2 | 0.0020 | 0.0024 | 0.0037 | 0.0053 | 0.0077 | 0.0101 | 39% |
| Nb–Nb | 2.945 | 1 | 0.0021 | 0.0027 | 0.0042 | 0.0059 | 0.0086 | 0.0114 | 38% |
| Nb–Nb | 3.008 | 1 | 0.0021 | 0.0028 | 0.0045 | 0.0064 | 0.0094 | 0.0125 | 34% |
| Nb–Nb | 3.102 | 1 | 0.0021 | 0.0027 | 0.0043 | 0.0061 | 0.0089 | 0.0117 | 30% |
| Nb–Nb | 3.128 | 1 | 0.0022 | 0.0030 | 0.0049 | 0.0070 | 0.0103 | 0.0136 | 30% |
| Nb–Nb | 3.153 | 1 | 0.0020 | 0.0024 | 0.0037 | 0.0053 | 0.0077 | 0.0101 | 39% |
| Nb–Nb | 3.158 | 2 | 0.0020 | 0.0025 | 0.0040 | 0.0056 | 0.0081 | 0.0107 | 31% |
| Nb–Nb | 3.176 | 2 | 0.0022 | 0.0029 | 0.0047 | 0.0067 | 0.0099 | 0.0131 | 39% |
| Nb–Nb | 3.179 | 1 | 0.0022 | 0.0028 | 0.0045 | 0.0064 | 0.0093 | 0.0123 | 28% |
| Nb–Nb | 3.193 | 1 | 0.0021 | 0.0026 | 0.0041 | 0.0058 | 0.0085 | 0.0112 | 34% |
| Nb–Nb | 3.199 | 2 | 0.0021 | 0.0028 | 0.0045 | 0.0064 | 0.0094 | 0.0124 | 42% |
| Nb–Nb | 3.201 | 2 | 0.0020 | 0.0024 | 0.0037 | 0.0052 | 0.0076 | 0.0100 | 35% |
| Nb–Nb | 3.210 | 1 | 0.0021 | 0.0026 | 0.0040 | 0.0057 | 0.0083 | 0.0110 | 38% |
| Nb–Nb | 3.224 | 1 | 0.0021 | 0.0027 | 0.0043 | 0.0061 | 0.0090 | 0.0118 | 36% |
| Nb–Nb | 3.232 | 1 | 0.0021 | 0.0027 | 0.0043 | 0.0061 | 0.0090 | 0.0119 | 35% |
| Nb–Nb | 3.236 | 1 | 0.0021 | 0.0027 | 0.0042 | 0.0059 | 0.0087 | 0.0114 | 38% |
| Nb–Nb | 3.260 | 1 | 0.0021 | 0.0026 | 0.0042 | 0.0059 | 0.0086 | 0.0113 | 32% |
| Nb–Nb | 3.294 | 2 | 0.0019 | 0.0023 | 0.0036 | 0.0050 | 0.0073 | 0.0096 | 35% |
| Nb–Nb | 3.306 | 1 | 0.0021 | 0.0027 | 0.0043 | 0.0061 | 0.0089 | 0.0118 | 36% |
| Nb–Nb | 3.312 | 2 | 0.0020 | 0.0024 | 0.0036 | 0.0051 | 0.0074 | 0.0098 | 35% |
| Nb–Nb | 3.317 | 2 | 0.0020 | 0.0025 | 0.0038 | 0.0053 | 0.0077 | 0.0102 | 35% |
| Nb–Nb | 3.318 | 2 | 0.0022 | 0.0031 | 0.0050 | 0.0072 | 0.0105 | 0.0139 | 32% |
| Nb–Nb | 3.321 | 2 | 0.0021 | 0.0029 | 0.0046 | 0.0066 | 0.0097 | 0.0128 | 33% |
| Nb–Nb | 3.323 | 2 | 0.0021 | 0.0029 | 0.0047 | 0.0066 | 0.0097 | 0.0129 | 33% |
| Nb–Nb | 3.325 | 2 | 0.0022 | 0.0031 | 0.0051 | 0.0073 | 0.0107 | 0.0142 | 31% |
| Nb–Nb | 3.326 | 2 | 0.0020 | 0.0025 | 0.0038 | 0.0053 | 0.0077 | 0.0102 | 35% |
| Nb–Nb | 3.338 | 2 | 0.0020 | 0.0024 | 0.0036 | 0.0051 | 0.0074 | 0.0097 | 35% |
| Nb–Nb | 3.349 | 2 | 0.0019 | 0.0023 | 0.0035 | 0.0049 | 0.0071 | 0.0093 | 37% |
| Nb–Nb | 3.447 | 2 | 0.0021 | 0.0027 | 0.0042 | 0.0060 | 0.0087 | 0.0115 | 25% |
| Nb–Nb | 3.449 | 2 | 0.0024 | 0.0038 | 0.0065 | 0.0093 | 0.0138 | 0.0182 | 15% |
| Nb–Nb | 3.483 | 2 | 0.0025 | 0.0039 | 0.0066 | 0.0096 | 0.0142 | 0.0188 | 12% |
| Nb–Nb | 3.493 | 2 | 0.0021 | 0.0027 | 0.0042 | 0.0060 | 0.0088 | 0.0116 | 26% |
| Nb–Pt | 2.659 | 1 | 0.0013 | 0.0016 | 0.0024 | 0.0033 | 0.0047 | 0.0062 | 57% |
| Nb–Pt | 2.671 | 2 | 0.0015 | 0.0019 | 0.0030 | 0.0043 | 0.0063 | 0.0083 | 62% |
| Nb–Pt | 2.676 | 1 | 0.0014 | 0.0016 | 0.0024 | 0.0034 | 0.0050 | 0.0065 | 54% |
| Nb–Pt | 2.678 | 2 | 0.0015 | 0.0018 | 0.0027 | 0.0038 | 0.0056 | 0.0074 | 53% |
| Nb–Pt | 2.684 | 1 | 0.0015 | 0.0018 | 0.0028 | 0.0040 | 0.0058 | 0.0076 | 51% |
| Nb–Pt | 2.690 | 1 | 0.0014 | 0.0017 | 0.0026 | 0.0037 | 0.0053 | 0.0070 | 55% |
| Nb–Pt | 2.703 | 2 | 0.0017 | 0.0024 | 0.0039 | 0.0055 | 0.0081 | 0.0107 | 58% |
| Nb–Pt | 2.705 | 1 | 0.0016 | 0.0021 | 0.0034 | 0.0048 | 0.0071 | 0.0093 | 60% |
| Nb–Pt | 2.705 | 1 | 0.0015 | 0.0019 | 0.0030 | 0.0042 | 0.0061 | 0.0081 | 58% |
| Nb–Pt | 2.706 | 1 | 0.0016 | 0.0021 | 0.0034 | 0.0048 | 0.0071 | 0.0094 | 60% |
| Nb–Pt | 2.706 | 1 | 0.0016 | 0.0020 | 0.0031 | 0.0044 | 0.0065 | 0.0085 | 58% |
| Nb–Pt | 2.709 | 2 | 0.0018 | 0.0026 | 0.0044 | 0.0064 | 0.0094 | 0.0124 | 54% |
| Nb–Pt | 2.721 | 1 | 0.0015 | 0.0020 | 0.0031 | 0.0043 | 0.0063 | 0.0084 | 55% |
| Nb–Pt | 2.724 | 2 | 0.0016 | 0.0021 | 0.0033 | 0.0047 | 0.0069 | 0.0091 | 50% |
| Nb–Pt | 2.729 | 1 | 0.0018 | 0.0026 | 0.0044 | 0.0063 | 0.0092 | 0.0122 | 56% |
| Nb–Pt | 2.730 | 1 | 0.0018 | 0.0026 | 0.0043 | 0.0062 | 0.0092 | 0.0122 | 56% |
| Nb–Pt | 2.732 | 1 | 0.0016 | 0.0020 | 0.0031 | 0.0044 | 0.0064 | 0.0085 | 54% |
| Nb–Pt | 2.733 | 2 | 0.0015 | 0.0019 | 0.0030 | 0.0043 | 0.0063 | 0.0083 | 51% |
| Nb–Pt | 2.734 | 2 | 0.0016 | 0.0020 | 0.0032 | 0.0046 | 0.0067 | 0.0089 | 49% |
| Nb–Pt | 2.737 | 1 | 0.0019 | 0.0030 | 0.0052 | 0.0076 | 0.0112 | 0.0148 | 52% |
| Nb–Pt | 2.740 | 1 | 0.0019 | 0.0031 | 0.0053 | 0.0076 | 0.0113 | 0.0150 | 51% |
| Nb–Pt | 2.753 | 2 | 0.0016 | 0.0020 | 0.0032 | 0.0046 | 0.0067 | 0.0088 | 48% |
| Nb–Pt | 2.767 | 2 | 0.0018 | 0.0026 | 0.0044 | 0.0064 | 0.0094 | 0.0124 | 57% |
| Nb–Pt | 2.768 | 2 | 0.0019 | 0.0028 | 0.0047 | 0.0068 | 0.0101 | 0.0133 | 49% |
| Nb–Pt | 2.803 | 1 | 0.0020 | 0.0031 | 0.0054 | 0.0079 | 0.0116 | 0.0154 | 47% |
| Nb–Pt | 2.804 | 2 | 0.0019 | 0.0030 | 0.0051 | 0.0074 | 0.0110 | 0.0146 | 56% |
| Nb–Pt | 2.807 | 1 | 0.0020 | 0.0032 | 0.0055 | 0.0079 | 0.0117 | 0.0155 | 46% |
| Nb–Pt | 2.815 | 1 | 0.0017 | 0.0024 | 0.0040 | 0.0057 | 0.0084 | 0.0111 | 41% |
| Nb–Pt | 2.822 | 2 | 0.0019 | 0.0029 | 0.0049 | 0.0071 | 0.0104 | 0.0138 | 51% |
| Nb–Pt | 2.823 | 1 | 0.0020 | 0.0030 | 0.0052 | 0.0075 | 0.0111 | 0.0147 | 29% |
| Nb–Pt | 2.823 | 1 | 0.0020 | 0.0028 | 0.0047 | 0.0068 | 0.0101 | 0.0134 | 38% |
| Nb–Pt | 2.834 | 1 | 0.0017 | 0.0022 | 0.0036 | 0.0051 | 0.0075 | 0.0100 | 40% |
| Nb–Pt | 2.842 | 1 | 0.0016 | 0.0022 | 0.0035 | 0.0050 | 0.0073 | 0.0096 | 40% |
| Nb–Pt | 2.842 | 2 | 0.0020 | 0.0032 | 0.0055 | 0.0080 | 0.0118 | 0.0157 | 52% |
| Nb–Pt | 2.847 | 1 | 0.0019 | 0.0026 | 0.0044 | 0.0063 | 0.0093 | 0.0123 | 37% |
| Nb–Pt | 2.911 | 1 | 0.0020 | 0.0030 | 0.0050 | 0.0073 | 0.0107 | 0.0142 | 32% |
| Nb–Pt | 2.960 | 1 | 0.0018 | 0.0026 | 0.0043 | 0.0062 | 0.0092 | 0.0122 | 33% |
| Nb–Pt | 2.968 | 2 | 0.0019 | 0.0027 | 0.0046 | 0.0066 | 0.0098 | 0.0129 | 28% |
| Nb–Pt | 2.969 | 2 | 0.0019 | 0.0029 | 0.0049 | 0.0071 | 0.0105 | 0.0139 | 26% |
| Nb–Pt | 2.972 | 1 | 0.0021 | 0.0031 | 0.0053 | 0.0077 | 0.0114 | 0.0151 | 29% |
| Nb–Pt | 2.980 | 1 | 0.0019 | 0.0027 | 0.0046 | 0.0066 | 0.0097 | 0.0129 | 29% |
| Nb–Pt | 2.997 | 1 | 0.0019 | 0.0027 | 0.0045 | 0.0066 | 0.0097 | 0.0128 | 31% |
| Nb–Pt | 3.005 | 1 | 0.0021 | 0.0031 | 0.0054 | 0.0078 | 0.0115 | 0.0153 | 28% |
| Nb–Pt | 3.023 | 1 | 0.0019 | 0.0028 | 0.0046 | 0.0067 | 0.0099 | 0.0131 | 27% |
| Nb–Pt | 3.045 | 1 | 0.0017 | 0.0024 | 0.0039 | 0.0056 | 0.0083 | 0.0109 | 43% |
| Nb–Pt | 3.047 | 1 | 0.0020 | 0.0030 | 0.0051 | 0.0074 | 0.0109 | 0.0145 | 25% |
| Nb–Pt | 3.048 | 1 | 0.0017 | 0.0024 | 0.0039 | 0.0056 | 0.0082 | 0.0109 | 43% |
| Nb–Pt | 3.079 | 1 | 0.0017 | 0.0022 | 0.0036 | 0.0052 | 0.0076 | 0.0100 | 38% |
| Nb–Pt | 3.082 | 1 | 0.0017 | 0.0024 | 0.0039 | 0.0056 | 0.0082 | 0.0109 | 40% |
| Nb–Pt | 3.100 | 1 | 0.0018 | 0.0026 | 0.0043 | 0.0063 | 0.0092 | 0.0122 | 29% |
| Nb–Pt | 3.102 | 1 | 0.0018 | 0.0026 | 0.0043 | 0.0062 | 0.0091 | 0.0120 | 31% |
| Nb–Pt | 3.105 | 1 | 0.0018 | 0.0026 | 0.0044 | 0.0063 | 0.0092 | 0.0122 | 38% |
| Nb–Pt | 3.156 | 1 | 0.0018 | 0.0024 | 0.0040 | 0.0058 | 0.0085 | 0.0113 | 35% |
| Nb–Pt | 3.171 | 1 | 0.0018 | 0.0026 | 0.0043 | 0.0062 | 0.0091 | 0.0120 | 33% |
| Pt–Pt | 2.759 | 1 | 0.0012 | 0.0016 | 0.0027 | 0.0039 | 0.0057 | 0.0076 | 49% |
| Pt–Pt | 2.762 | 1 | 0.0012 | 0.0016 | 0.0027 | 0.0039 | 0.0058 | 0.0077 | 49% |
| Pt–Pt | 2.781 | 2 | 0.0016 | 0.0024 | 0.0043 | 0.0063 | 0.0093 | 0.0124 | 55% |
| Pt–Pt | 2.809 | 2 | 0.0017 | 0.0027 | 0.0049 | 0.0071 | 0.0106 | 0.0140 | 53% |
| Pt–Pt | 2.863 | 2 | 0.0014 | 0.0021 | 0.0037 | 0.0054 | 0.0079 | 0.0105 | 41% |
| Pt–Pt | 2.869 | 2 | 0.0014 | 0.0022 | 0.0038 | 0.0055 | 0.0081 | 0.0107 | 40% |
| Pt–Pt | 2.893 | 2 | 0.0015 | 0.0024 | 0.0043 | 0.0063 | 0.0094 | 0.0124 | 26% |
| Pt–Pt | 2.921 | 1 | 0.0016 | 0.0025 | 0.0044 | 0.0065 | 0.0096 | 0.0127 | 36% |
| Pt–Pt | 2.931 | 1 | 0.0016 | 0.0026 | 0.0045 | 0.0066 | 0.0098 | 0.0130 | 33% |
| Pt–Pt | 3.018 | 2 | 0.0030 | 0.0084 | 0.0161 | 0.0240 | 0.0359 | 0.0479 | −24% |
| Pt–Pt | 3.319 | 2 | 0.0025 | 0.0059 | 0.0112 | 0.0167 | 0.0249 | 0.0331 | 7% |
| Pt–Pt | 3.322 | 2 | 0.0028 | 0.0067 | 0.0129 | 0.0191 | 0.0286 | 0.0381 | 1% |
| Pt–Pt | 3.324 | 2 | 0.0025 | 0.0059 | 0.0112 | 0.0166 | 0.0248 | 0.0331 | 7% |
| Pt–Pt | 3.326 | 2 | 0.0028 | 0.0067 | 0.0129 | 0.0192 | 0.0286 | 0.0381 | 1% |

Where a shell is narrow, a measurement sees its thermal σ² and the static variance of its lengths added together. By kind, and split at any gap of over 0.2 Å, these are:

| Pair | Contacts in the primitive cell | Mean length (Å) | Static variance (Å²) | Thermal σ² at 20 K (Å²) | At 300 K | Range of lengths (Å) | Range of σ² at 300 K |
| --- | --- | --- | --- | --- | --- | --- | --- |
| Sr–Sr from 3.32 Å | 4 | 3.321 | 0.0000 | 0.0027 | 0.0092 | 3.321 to 3.321 | 0.0092 to 0.0092 |
| Sr–Sr from 3.88 Å | 8 | 3.939 | 0.0023 | 0.0037 | 0.0166 | 3.878 to 3.986 | 0.0149 to 0.0182 |
| Sr–Nb | 3 | 3.639 | 0.0000 | 0.0028 | 0.0111 | 3.638 to 3.642 | 0.0099 to 0.0117 |
| Sr–Pt from 2.95 Å | 1 | 2.947 | 0.0000 | 0.0021 | 0.0075 | 2.947 to 2.947 | 0.0075 to 0.0075 |
| Sr–Pt from 3.15 Å | 25 | 3.285 | 0.0124 | 0.0031 | 0.0165 | 3.148 to 3.466 | 0.0100 to 0.0344 |
| Nb–Nb | 102 | 3.058 | 0.0551 | 0.0020 | 0.0056 | 2.686 to 3.493 | 0.0037 to 0.0096 |
| Nb–Pt | 69 | 2.835 | 0.0205 | 0.0018 | 0.0059 | 2.659 to 3.171 | 0.0033 to 0.0080 |
| Pt–Pt from 2.76 Å | 16 | 2.865 | 0.0061 | 0.0017 | 0.0081 | 2.759 to 3.018 | 0.0039 to 0.0240 |
| Pt–Pt from 3.32 Å | 8 | 3.323 | 0.0000 | 0.0027 | 0.0179 | 3.319 to 3.326 | 0.0166 to 0.0192 |

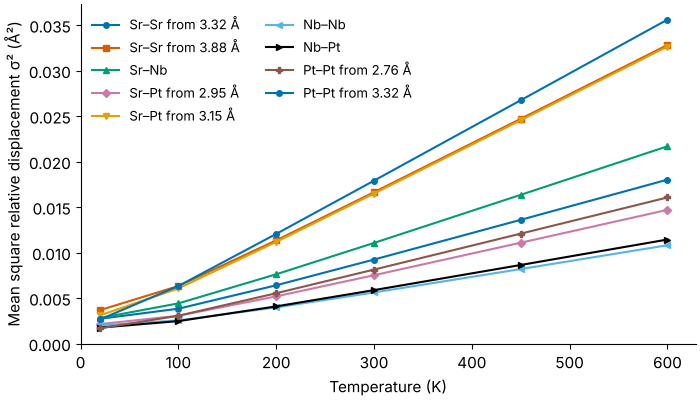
The mean σ² of each kind of near contact in S16. A stiff bond has a small value that rises slowly.

#### Pair distribution

Every pair within 13.5 Å adds a Gaussian of variance σ² at its distance. With ρᵢⱼ(r) the pairs of two elements per Å and per atom, each counted from both of its atoms, ρ the atoms per Å³ and w an element's weight, G(r) = Σ wᵢ·wⱼ·ρᵢⱼ(r)/(⟨w⟩²·r) − 4πr·ρ. Here ρ = 1/19.159. For X-rays w is taken as the atomic number, and for neutrons it is the natural element's scattering length in pymatgen's table. At 300 K, in 1/Å²:

| r (Å) | X-rays | neutrons |
| --- | --- | --- |
| 1.20 | −0.79 | −0.79 |
| 1.30 | −0.85 | −0.85 |
| 1.40 | −0.92 | −0.92 |
| 1.50 | −0.98 | −0.98 |
| 1.60 | −1.05 | −1.05 |
| 1.70 | −1.12 | −1.12 |
| 1.80 | −1.18 | −1.18 |
| 1.90 | −1.25 | −1.25 |
| 2.00 | −1.31 | −1.31 |
| 2.10 | −1.38 | −1.38 |
| 2.20 | −1.44 | −1.44 |
| 2.30 | −1.51 | −1.51 |
| 2.40 | −1.57 | −1.57 |
| 2.50 | −1.57 | −1.58 |
| 2.60 | −0.14 | −0.20 |
| 2.70 | 4.59 | 4.33 |
| 2.80 | 6.50 | 6.35 |
| 2.90 | 4.82 | 4.81 |
| 3.00 | 1.88 | 1.83 |
| 3.10 | 1.10 | 1.13 |
| 3.20 | 1.46 | 1.68 |
| 3.30 | 1.45 | 1.75 |
| 3.40 | 0.20 | 0.35 |
| 3.50 | −1.04 | −1.01 |
| 3.60 | −1.59 | −1.60 |
| 3.70 | −1.59 | −1.65 |
| 3.80 | −1.57 | −1.62 |
| 3.90 | −2.06 | −2.01 |
| 4.00 | −2.43 | −2.35 |
| 4.10 | −2.43 | −2.40 |
| 4.20 | −1.91 | −1.95 |
| 4.30 | −1.23 | −1.35 |
| 4.40 | −0.74 | −0.87 |
| 4.50 | −0.04 | −0.04 |
| 4.60 | 1.58 | 1.68 |
| 4.70 | 2.74 | 2.71 |
| 4.80 | 0.68 | 0.57 |
| 4.90 | −1.08 | −1.09 |
| 5.00 | −0.83 | −0.99 |
| 5.10 | 0.44 | 0.17 |
| 5.20 | 1.15 | 0.99 |
| 5.30 | 2.00 | 1.88 |
| 5.40 | 4.47 | 4.51 |
| 5.50 | 5.26 | 5.56 |
| 5.60 | 3.20 | 3.58 |
| 5.70 | 0.95 | 1.33 |
| 5.80 | −0.71 | −0.44 |
| 5.90 | −1.67 | −1.54 |
| 6.00 | −2.06 | −2.10 |
| 6.10 | −2.76 | −2.81 |
| 6.20 | −3.17 | −3.18 |
| 6.30 | −3.28 | −3.30 |
| 6.40 | −3.20 | −3.27 |
| 6.50 | −2.52 | −2.64 |
| 6.60 | −0.94 | −1.10 |
| 6.70 | −0.33 | −0.53 |
| 6.80 | −0.64 | −0.87 |
| 6.90 | 0.37 | 0.19 |
| 7.00 | 1.81 | 1.76 |
| 7.10 | 3.37 | 3.39 |
| 7.20 | 4.02 | 4.08 |
| 7.30 | 2.97 | 3.27 |
| 7.40 | 2.03 | 2.48 |
| 7.50 | 0.80 | 1.14 |
| 7.60 | −0.04 | 0.02 |
| 7.70 | −0.55 | −0.62 |
| 7.80 | −0.66 | −0.72 |
| 7.90 | −0.13 | −0.23 |
| 8.00 | 0.56 | 0.42 |

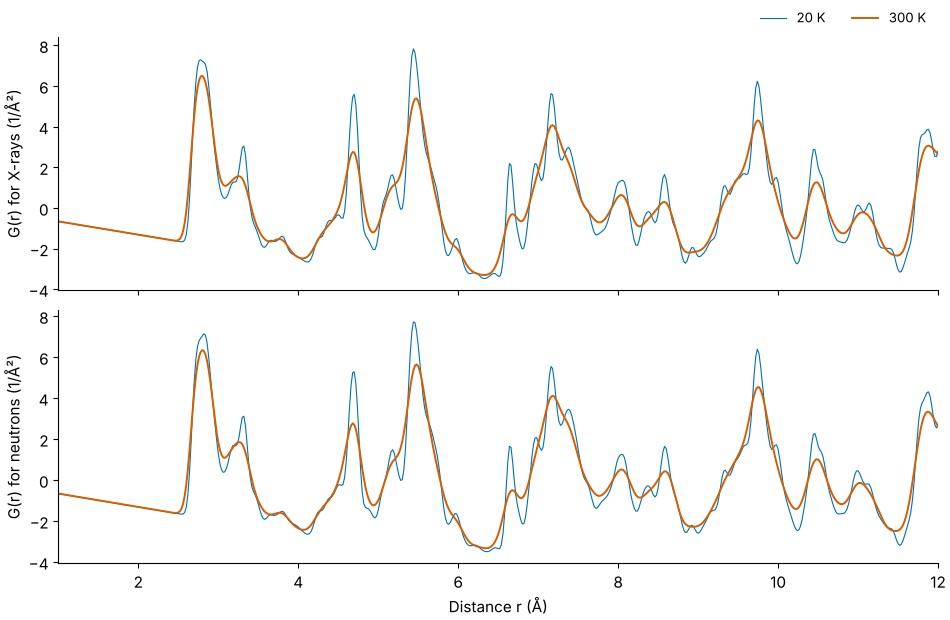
The reduced pair distribution function of S16 at 20 and 300 K, weighted for X-rays and for neutrons. The peaks' widths come from harmonic vibration alone, with no instrument's blur.

#### Kinetic energies and isotopes

An atom's kinetic energy K is half of its share of every mode's energy, and its mean force constant is its mass times its mean square angular frequency. K exceeds the classical 3kT/2 by an amount that, when hot, goes as the force constant over the mass, so among one element's sites the stiffest draws the heavy isotopes most. Modes too soft to count elsewhere are given their classical energy here. For a nominal isotope one unit heavier than the element's mean mass m, whether or not it has one, ln β = (K/kT − 3/2)/(m + 1), to first order in the mass. For the first site below at 300 K that is (39.973/25.852 − 1.5)/(87.62 + 1) = 0.52×10⁻³. Between two phases at equilibrium the difference of their 1000 ln β is the vibrational part of the fractionation, per thousand. In the heaviest elements the nucleus's size matters more.

| Element | Atoms | Nearest neighbour (Å) | K at 20 K (meV) | K at 300 K | K at 600 K | Force constant (N/m) | 1000 ln β at 300 K | At 600 K |
| --- | --- | --- | --- | --- | --- | --- | --- | --- |
| Sr | 1 | 3.148 | 11.385 | 39.973 | 78.157 | 84 | 0.52 | 0.13 |
| Sr | 1 | 3.193 | 9.885 | 39.666 | 78.002 | 62 | 0.39 | 0.10 |
| Sr | 1 | 3.166 | 11.324 | 39.962 | 78.151 | 83 | 0.52 | 0.13 |
| Sr | 1 | 2.947 | 8.379 | 39.455 | 77.896 | 47 | 0.30 | 0.07 |
| Nb | 1 | 2.721 | 15.797 | 41.061 | 78.710 | 171 | 0.94 | 0.24 |
| Nb | 1 | 2.808 | 17.289 | 41.453 | 78.910 | 200 | 1.10 | 0.28 |
| Nb | 1 | 2.808 | 16.772 | 41.297 | 78.830 | 188 | 1.04 | 0.26 |
| Nb | 1 | 2.671 | 17.126 | 41.432 | 78.899 | 199 | 1.09 | 0.28 |
| Nb | 1 | 2.678 | 16.618 | 41.284 | 78.824 | 187 | 1.03 | 0.26 |
| Nb | 1 | 2.706 | 15.324 | 40.939 | 78.648 | 161 | 0.89 | 0.22 |
| Nb | 1 | 2.703 | 15.573 | 40.971 | 78.664 | 164 | 0.90 | 0.23 |
| Nb | 1 | 2.676 | 16.954 | 41.369 | 78.867 | 194 | 1.07 | 0.27 |
| Nb | 1 | 2.732 | 17.158 | 41.440 | 78.903 | 199 | 1.10 | 0.28 |
| Nb | 1 | 2.686 | 16.642 | 41.278 | 78.821 | 187 | 1.03 | 0.26 |
| Nb | 1 | 2.705 | 15.576 | 40.997 | 78.677 | 166 | 0.91 | 0.23 |
| Nb | 1 | 2.789 | 17.138 | 41.412 | 78.889 | 197 | 1.08 | 0.27 |
| Nb | 1 | 2.810 | 16.845 | 41.316 | 78.840 | 190 | 1.05 | 0.26 |
| Nb | 1 | 2.709 | 15.905 | 41.058 | 78.708 | 170 | 0.94 | 0.24 |
| Nb | 1 | 2.684 | 17.173 | 41.451 | 78.909 | 200 | 1.10 | 0.28 |
| Nb | 1 | 2.732 | 15.655 | 41.030 | 78.694 | 168 | 0.93 | 0.23 |
| Nb | 1 | 2.729 | 15.539 | 40.959 | 78.657 | 163 | 0.90 | 0.23 |
| Nb | 1 | 2.686 | 16.879 | 41.350 | 78.857 | 192 | 1.06 | 0.27 |
| Nb | 1 | 2.659 | 17.525 | 41.542 | 78.955 | 207 | 1.14 | 0.29 |
| Nb | 1 | 2.819 | 17.317 | 41.445 | 78.906 | 200 | 1.10 | 0.28 |
| Pt | 1 | 2.781 | 8.300 | 39.426 | 77.881 | 101 | 0.13 | 0.03 |
| Pt | 1 | 2.671 | 8.823 | 39.576 | 77.958 | 124 | 0.16 | 0.04 |
| Pt | 1 | 3.148 | 5.665 | 39.057 | 77.696 | 43 | 0.06 | 0.01 |
| Pt | 1 | 2.705 | 9.171 | 39.612 | 77.975 | 130 | 0.16 | 0.04 |
| Pt | 1 | 2.659 | 10.713 | 39.883 | 78.112 | 172 | 0.22 | 0.05 |
| Pt | 1 | 2.703 | 8.091 | 39.430 | 77.883 | 101 | 0.13 | 0.03 |
| Pt | 1 | 2.684 | 10.863 | 39.903 | 78.122 | 176 | 0.22 | 0.06 |
| Pt | 1 | 2.705 | 8.774 | 39.551 | 77.945 | 121 | 0.15 | 0.04 |
| Pt | 1 | 2.706 | 8.901 | 39.570 | 77.955 | 124 | 0.16 | 0.04 |
| Pt | 1 | 2.678 | 10.926 | 39.913 | 78.127 | 177 | 0.22 | 0.06 |
| Pt | 1 | 2.768 | 7.741 | 39.361 | 77.849 | 91 | 0.12 | 0.03 |
| Pt | 1 | 2.676 | 10.521 | 39.838 | 78.089 | 165 | 0.21 | 0.05 |

### Limits

The motion is harmonic, so the peaks are symmetric. These values have no error bar of their own.
